# Simulated properties of Mg3Ga2B4O12, polymorph S17

The nominal charges in Mg3Ga2B4O12 are Mg +2, Ga +3, B +3 and O -2. A structure search gave the polymorphs and their orderings their names. “The learned potential” is the interatomic potential of that search. Our DFT code, like VASP, is a plane-wave DFT code. These logs supplement a report on the compound, whose other calculations supply the inputs that aren't derived here.

S17, an ordered state, as relaxed in r²SCAN+rVV10 with no U, in fractional coordinates:
P-1; a 3.097, b 7.605, c 25.500, α 85.2, β 87.7, γ 82.5
Mg 2i 0.296 0.629 0.667
Mg 2i 0.255 0.869 0.543
Mg 2i 0.675 0.625 0.209
Mg 2i 0.226 0.410 0.124
Mg 1d 0.500 0.000 0.000
Ga 2i 0.699 0.950 0.657
Ga 2i 0.112 0.691 0.322
Ga 2i 0.805 0.343 0.005
B 2i 0.681 0.217 0.569
B 2i 0.197 0.463 0.428
B 2i 0.110 0.945 0.237
B 2i 0.657 0.766 0.096
B 2i 0.234 0.265 0.236
B 2i 0.806 0.092 0.095
O 2i 0.603 0.190 0.624
O 2i 0.138 0.481 0.373
O 2i 0.272 0.614 0.451
O 2i 0.709 0.077 0.539
O 2i 0.237 0.865 0.625
O 2i 0.197 0.303 0.453
O 2i 0.004 0.934 0.292
O 2i 0.594 0.766 0.042
O 2i 0.708 0.926 0.116
O 2i 0.124 0.798 0.212
O 2i 0.269 0.264 0.291
O 2i 0.926 0.106 0.041
O 2i 0.773 0.238 0.121
O 2i 0.209 0.107 0.215
O 2i 0.649 0.605 0.291
O 2i 0.257 0.437 0.040
O 2i 0.679 0.613 0.128
O 2i 0.221 0.421 0.206
Mg has 6 O at 1.99–2.24 Å; Ga has 5 or 6 O at 1.88–2.27 Å; B has 3 O at 1.32–1.44 Å.
By those neighbours, the Mg polyhedra share corners and edges with one another and form chains; the Ga polyhedra share corners and edges with one another and form chains; the B polyhedra share corners with one another and form isolated groups. All the bonds between cations and anions together form a three-dimensional network.

A calculation below may use another cell or other axes, or relax the structure again.

## Charges and bonding of Mg3Ga2B4O12 in polymorph S17

It is one ordered structure, in space group P-1.

Bader's analysis divides space at the surfaces across which the electron density has no gradient, so that each nucleus has a basin. The basins were found in the density of all electrons, rebuilt from the projector-augmented waves, with the weights of Yu and Trinkle in critic2. The smooth valence density was then added up in them, since a grid can't resolve the cusps at the nuclei.

The cell has 63 atoms, and these vectors in Å, which fix the axes x, y and z and all fractional coordinates: a₁ = (3.0972, 0.0282, 0.0173); a₂ = (0.9277, 7.5487, -0.0061); a₃ = (0.8725, 2.0822, 25.4003). The density is that of r²SCAN+rVV10 in VASP at 600 eV, on a 6×3×1 mesh of k-points, and is tabulated on a grid of 54×128×432 points.

```
       N       E                     dE             d eps       ncg     rms          rms(c)
DAV:   1    -0.564247023599E+03   -0.56425E+03   -0.11550E+01  6072   0.189E+01    0.297E+00
DAV:   2    -0.564204192241E+03    0.42831E-01   -0.87282E-01  7552   0.551E+00    0.425E+00
DAV:   3    -0.564219220704E+03   -0.15028E-01   -0.11320E-01  7576   0.137E+00    0.467E+00
DAV:   4    -0.564221768660E+03   -0.25480E-02   -0.77096E-02  8408   0.348E+00    0.601E+00
DAV:   5    -0.564299745815E+03   -0.77977E-01   -0.34009E-01  8168   0.637E+00    0.114E+01
DAV:   6    -0.564200132004E+03    0.99614E-01   -0.96188E-01  8112   0.913E+00    0.462E+00
DAV:   7    -0.564376671189E+03   -0.17654E+00   -0.64806E-01  7896   0.741E+00    0.132E+01
DAV:   8    -0.564285926226E+03    0.90745E-01   -0.95948E-02  8024   0.242E+00    0.917E+00
DAV:   9    -0.564214769084E+03    0.71157E-01   -0.11781E-01  8384   0.285E+00    0.361E+00
DAV:  10    -0.564205269658E+03    0.94994E-02   -0.47152E-02  8200   0.182E+00    0.125E+00
DAV:  11    -0.564206057682E+03   -0.78802E-03   -0.11962E-02  6704   0.415E-01    0.137E+00
DAV:  12    -0.564204349853E+03    0.17078E-02   -0.69809E-03  8104   0.913E-01    0.735E-01
DAV:  13    -0.564204090290E+03    0.25956E-03   -0.20544E-03  7968   0.186E-01    0.814E-01
DAV:  14    -0.564204313063E+03   -0.22277E-03   -0.13071E-04  4792   0.139E-01    0.643E-01
DAV:  15    -0.564204772176E+03   -0.45911E-03   -0.60324E-04  8120   0.257E-01    0.396E-01
DAV:  16    -0.564204901621E+03   -0.12944E-03   -0.23903E-04  5008   0.518E-02    0.350E-01
DAV:  17    -0.564204837252E+03    0.64369E-04   -0.70322E-05  4480   0.104E-01    0.379E-01
DAV:  18    -0.564205539109E+03   -0.70186E-03   -0.12447E-04  4568   0.152E-01    0.103E-01
DAV:  19    -0.564205868195E+03   -0.32909E-03   -0.84801E-05  5248   0.328E-02    0.356E-02
DAV:  20    -0.564205923403E+03   -0.55208E-04   -0.55636E-06  3664   0.191E-02    0.525E-02
DAV:  21    -0.564205763750E+03    0.15965E-03   -0.63602E-06  3520   0.393E-02    0.193E-02
DAV:  22    -0.564205745189E+03    0.18561E-04   -0.56884E-06  3464   0.229E-02
   1 F= -.56420575E+03 E0= -.56420575E+03  d E =-.265269E-13
```

This is critic2's table, with the atoms in order of atomic number. Volumes are in bohr³, each of 0.14818 Å³. The last column has the valence electrons in each basin, and the columns cp, ncp and mult, which label the sites, aren't used. Nor are Pop and Lap, the sums of the whole density and its Laplacian, which the cusps spoil.

```
* Integrated atomic properties
# Integrable properties 1 to 4
# Id   cp   ncp   Name  Z   mult     Volume            Pop             Lap          electrons
  1    1    1      B    5   --   1.06576984E+01  2.59559653E+00  8.05835508E-02  6.02306428E-01
  2    2    2      B    5   --   1.04189939E+01  2.59115994E+00  6.01724514E-02  5.98990712E-01
  3    3    2      B    5   --   1.04189939E+01  2.59115994E+00  6.01724514E-02  5.98990712E-01
  4    4    1      B    5   --   1.06576984E+01  2.59559653E+00  8.05835508E-02  6.02306428E-01
  5    5    3      B    5   --   1.04457047E+01  2.60224166E+00 -3.23991330E-02  6.01321278E-01
  6    6    4      B    5   --   1.06151753E+01  2.59067202E+00  4.91412539E-02  6.00157420E-01
  7    7    5      B    5   --   1.06277868E+01  2.59813757E+00  1.57009774E-02  6.00913354E-01
  8    8    6      B    5   --   1.04249319E+01  2.59285396E+00  1.77239319E-02  6.00424754E-01
  9    9    6      B    5   --   1.04249319E+01  2.59285396E+00  1.77239319E-02  6.00424754E-01
  10   10   5      B    5   --   1.06277868E+01  2.59813757E+00  1.57009774E-02  6.00913354E-01
  11   11   4      B    5   --   1.06151753E+01  2.59067202E+00  4.91412539E-02  6.00157420E-01
  12   12   3      B    5   --   1.04457047E+01  2.60224166E+00 -3.23991330E-02  6.01321278E-01
  13   13   7      O    8   --   8.19728133E+01  9.45912481E+00 -3.94439209E-02  7.48334975E+00
  14   14   8      O    8   --   8.52632471E+01  9.57734928E+00 -4.62901883E-04  7.56874203E+00
  15   15   9      O    8   --   9.86103157E+01  9.61285319E+00 -3.39085735E-02  7.62090596E+00
  16   16   10     O    8   --   9.88594202E+01  9.67367147E+00 -1.69733137E-01  7.62968643E+00
  17   17   8      O    8   --   8.52632471E+01  9.57734928E+00 -4.62901884E-04  7.56874203E+00
  18   18   7      O    8   --   8.19728133E+01  9.45912481E+00 -3.94439209E-02  7.48334975E+00
  19   19   10     O    8   --   9.88594202E+01  9.67367147E+00 -1.69733137E-01  7.62968643E+00
  20   20   9      O    8   --   9.86103157E+01  9.61285319E+00 -3.39085735E-02  7.62090596E+00
  21   21   11     O    8   --   8.51101910E+01  9.43872355E+00 -6.88652871E-02  7.39216280E+00
  22   22   11     O    8   --   8.51101910E+01  9.43872355E+00 -6.88652871E-02  7.39216280E+00
  23   23   12     O    8   --   1.00789681E+02  9.62049309E+00 -5.35688696E-02  7.60641466E+00
  24   24   12     O    8   --   1.00789681E+02  9.62049309E+00 -5.35688696E-02  7.60641466E+00
  25   25   13     O    8   --   7.99369734E+01  9.46015217E+00  6.35968282E-03  7.46960482E+00
  26   26   14     O    8   --   8.47682725E+01  9.67002043E+00  2.97261222E-02  7.55204862E+00
  27   27   15     O    8   --   9.81018612E+01  9.62108129E+00  2.58843861E-02  7.62284935E+00
  28   28   16     O    8   --   9.96601415E+01  9.62090215E+00  9.55617369E-02  7.60703848E+00
  29   29   17     O    8   --   8.74312477E+01  9.57949204E+00 -2.40920700E-02  7.57678299E+00
  30   30   18     O    8   --   8.34512821E+01  9.55503542E+00  2.64983183E-02  7.55377119E+00
  31   31   19     O    8   --   1.00296979E+02  9.61790916E+00  7.90571689E-03  7.60809634E+00
  32   32   20     O    8   --   9.78985244E+01  9.62006751E+00  2.51827220E-02  7.62234733E+00
  33   33   21     O    8   --   8.50689362E+01  9.40796867E+00 -2.09637602E-01  7.39744648E+00
  34   34   22     O    8   --   8.19879499E+01  9.37651395E+00 -6.16220618E-02  7.34407201E+00
  35   35   23     O    8   --   9.92611401E+01  9.64214638E+00 -1.25309007E-01  7.62845170E+00
  36   36   24     O    8   --   9.96155863E+01  9.74154486E+00 -1.11834384E-01  7.62767991E+00
  37   37   18     O    8   --   8.34512821E+01  9.55503542E+00  2.64983182E-02  7.55377119E+00
  38   38   17     O    8   --   8.74312477E+01  9.57949204E+00 -2.40920699E-02  7.57678299E+00
  39   39   20     O    8   --   9.78985244E+01  9.62006751E+00  2.51827220E-02  7.62234733E+00
  40   40   19     O    8   --   1.00296979E+02  9.61790916E+00  7.90571689E-03  7.60809634E+00
  41   41   14     O    8   --   8.47682725E+01  9.67002043E+00  2.97261222E-02  7.55204862E+00
  42   42   13     O    8   --   7.99369734E+01  9.46015217E+00  6.35968282E-03  7.46960482E+00
  43   43   16     O    8   --   9.96601415E+01  9.62090215E+00  9.55617369E-02  7.60703848E+00
  44   44   15     O    8   --   9.81018612E+01  9.62108129E+00  2.58843861E-02  7.62284935E+00
  45   45   22     O    8   --   8.19879499E+01  9.37651395E+00 -6.16220618E-02  7.34407201E+00
  46   46   21     O    8   --   8.50689362E+01  9.40796867E+00 -2.09637602E-01  7.39744648E+00
  47   47   24     O    8   --   9.96155863E+01  9.74154486E+00 -1.11834384E-01  7.62767991E+00
  48   48   23     O    8   --   9.92611401E+01  9.64214638E+00 -1.25309007E-01  7.62845170E+00
  49   49   25     Mg   12  --   3.00780483E+01  1.02054072E+01  2.72651391E-02  3.26361902E-01
  50   50   26     Mg   12  --   3.23750202E+01  1.01850595E+01  1.59044841E-01  2.96873627E-01
  51   51   26     Mg   12  --   3.23750202E+01  1.01850595E+01  1.59044841E-01  2.96873627E-01
  52   52   25     Mg   12  --   3.00780483E+01  1.02054072E+01  2.72651391E-02  3.26361902E-01
  53   53   27     Mg   12  --   3.23831368E+01  1.02315878E+01  3.55803477E-01  2.97574319E-01
  54   54   28     Mg   12  --   3.26596206E+01  1.01141225E+01  9.94246395E-02  2.95864202E-01
  55   55   29     Mg   12  --   2.97486294E+01  1.12139790E+01 -3.88319582E-01  3.25971524E-01
  56   56   28     Mg   12  --   3.26596206E+01  1.01141225E+01  9.94246395E-02  2.95864202E-01
  57   57   27     Mg   12  --   3.23831368E+01  1.02315878E+01  3.55803477E-01  2.97574319E-01
  58   58   30     Ga   31  --   4.95947179E+01  2.77787385E+01  5.13375831E-02  1.10376407E+01
  59   59   30     Ga   31  --   4.95947179E+01  2.77787385E+01  5.13375831E-02  1.10376407E+01
  60   60   31     Ga   31  --   4.94581521E+01  2.80784271E+01 -6.95710883E-02  1.10368200E+01
  61   61   32     Ga   31  --   4.86552644E+01  2.83136137E+01  6.12912978E-02  1.10303136E+01
  62   62   32     Ga   31  --   4.86552644E+01  2.83136137E+01  6.12912979E-02  1.10303136E+01
  63   63   31     Ga   31  --   4.94581521E+01  2.80784271E+01 -6.95710883E-02  1.10368200E+01
------------------------------------------------------------------------------------------------
  Sum                            4.00270626E+03  6.36759314E+02 -1.13722365E-11  3.47999998E+02
```

critic2 took 12.1 s, reading the grids included, with 16 threads (AMD EPYC).

The basins hold 348.000 of the cell's 348 valence electrons, and fill 593.14 of its 593.14 Å³. An atom's charge is the valence count that the calculation gives it, less the electrons N in its basin. Its radius is that of a sphere of the basin's volume.

| Site | Atoms | Fractional position | Valence | N | Charge (e) | Volume (Å³) | Radius (Å) |
| --- | --- | --- | --- | --- | --- | --- | --- |
| Mg1 | 2 | 0.296 0.629 0.667 | 2 | 0.326 | +1.674 | 4.46 | 1.02 |
| Mg2 | 2 | 0.255 0.869 0.543 | 2 | 0.297 | +1.703 | 4.80 | 1.05 |
| Mg3 | 2 | 0.675 0.625 0.209 | 2 | 0.298 | +1.702 | 4.80 | 1.05 |
| Mg4 | 2 | 0.226 0.410 0.124 | 2 | 0.296 | +1.704 | 4.84 | 1.05 |
| Mg5 | 1 | 0.500 0.000 0.000 | 2 | 0.326 | +1.674 | 4.41 | 1.02 |
| Ga1 | 2 | 0.699 0.950 0.657 | 13 | 11.038 | +1.962 | 7.35 | 1.21 |
| Ga2 | 2 | 0.112 0.691 0.322 | 13 | 11.037 | +1.963 | 7.33 | 1.20 |
| Ga3 | 2 | 0.805 0.343 0.005 | 13 | 11.030 | +1.970 | 7.21 | 1.20 |
| B1 | 2 | 0.681 0.217 0.569 | 3 | 0.602 | +2.398 | 1.58 | 0.72 |
| B2 | 2 | 0.197 0.463 0.428 | 3 | 0.599 | +2.401 | 1.54 | 0.72 |
| B3 | 2 | 0.110 0.945 0.237 | 3 | 0.601 | +2.399 | 1.55 | 0.72 |
| B4 | 2 | 0.657 0.766 0.096 | 3 | 0.600 | +2.400 | 1.57 | 0.72 |
| B5 | 2 | 0.234 0.265 0.236 | 3 | 0.601 | +2.399 | 1.57 | 0.72 |
| B6 | 2 | 0.806 0.092 0.095 | 3 | 0.600 | +2.400 | 1.54 | 0.72 |
| O1 | 2 | 0.603 0.190 0.624 | 6 | 7.483 | -1.483 | 12.15 | 1.43 |
| O2 | 2 | 0.138 0.481 0.373 | 6 | 7.569 | -1.569 | 12.63 | 1.44 |
| O3 | 2 | 0.272 0.614 0.451 | 6 | 7.621 | -1.621 | 14.61 | 1.52 |
| O4 | 2 | 0.709 0.077 0.539 | 6 | 7.630 | -1.630 | 14.65 | 1.52 |
| O5 | 2 | 0.237 0.865 0.625 | 6 | 7.392 | -1.392 | 12.61 | 1.44 |
| O6 | 2 | 0.197 0.303 0.453 | 6 | 7.606 | -1.606 | 14.94 | 1.53 |
| O7 | 2 | 0.004 0.934 0.292 | 6 | 7.470 | -1.470 | 11.85 | 1.41 |
| O8 | 2 | 0.594 0.766 0.042 | 6 | 7.552 | -1.552 | 12.56 | 1.44 |
| O9 | 2 | 0.708 0.926 0.116 | 6 | 7.623 | -1.623 | 14.54 | 1.51 |
| O10 | 2 | 0.124 0.798 0.212 | 6 | 7.607 | -1.607 | 14.77 | 1.52 |
| O11 | 2 | 0.269 0.264 0.291 | 6 | 7.577 | -1.577 | 12.96 | 1.46 |
| O12 | 2 | 0.926 0.106 0.041 | 6 | 7.554 | -1.554 | 12.37 | 1.43 |
| O13 | 2 | 0.773 0.238 0.121 | 6 | 7.608 | -1.608 | 14.86 | 1.53 |
| O14 | 2 | 0.209 0.107 0.215 | 6 | 7.622 | -1.622 | 14.51 | 1.51 |
| O15 | 2 | 0.649 0.605 0.291 | 6 | 7.397 | -1.397 | 12.61 | 1.44 |
| O16 | 2 | 0.257 0.437 0.040 | 6 | 7.344 | -1.344 | 12.15 | 1.43 |
| O17 | 2 | 0.679 0.613 0.128 | 6 | 7.628 | -1.628 | 14.71 | 1.52 |
| O18 | 2 | 0.221 0.421 0.206 | 6 | 7.628 | -1.628 | 14.76 | 1.52 |

For an error bar the charges were found again in r²SCAN with lighter settings: 500 eV, a 3×2×1 mesh, a grid of 48×108×360 points and no rVV10.

```
* Integrated atomic properties
# Integrable properties 1 to 4
# Id   cp   ncp   Name  Z   mult     Volume            Pop             Lap          electrons
  1    1    1      B    5   --   1.05925765E+01  2.59484683E+00 -7.61127606E-02  6.05537106E-01
  2    2    2      B    5   --   1.03741939E+01  2.60029133E+00 -7.25865601E-02  6.01889456E-01
  3    3    2      B    5   --   1.03741939E+01  2.60029133E+00 -7.25865601E-02  6.01889456E-01
  4    4    1      B    5   --   1.05925765E+01  2.59484683E+00 -7.61127606E-02  6.05537106E-01
  5    5    3      B    5   --   1.04236371E+01  2.60408207E+00  2.84208108E-02  6.05389428E-01
  6    6    4      B    5   --   1.05653747E+01  2.59011430E+00 -3.82514286E-02  6.04431316E-01
  7    7    5      B    5   --   1.05579174E+01  2.59965959E+00 -6.46187751E-02  6.03499012E-01
  8    8    6      B    5   --   1.03811311E+01  2.59691553E+00 -5.93421122E-02  6.03656839E-01
  9    9    6      B    5   --   1.03811311E+01  2.59691553E+00 -5.93421122E-02  6.03656839E-01
  10   10   5      B    5   --   1.05579174E+01  2.59965959E+00 -6.46187751E-02  6.03499012E-01
  11   11   4      B    5   --   1.05653747E+01  2.59011430E+00 -3.82514286E-02  6.04431316E-01
  12   12   3      B    5   --   1.04236371E+01  2.60408207E+00  2.84208108E-02  6.05389428E-01
  13   13   7      O    8   --   8.18646725E+01  9.44027067E+00  3.72969663E-02  7.48061999E+00
  14   14   8      O    8   --   8.51197865E+01  9.59532875E+00  1.66888456E-01  7.56631176E+00
  15   15   9      O    8   --   9.86709347E+01  9.58531748E+00 -4.17028651E-02  7.61914145E+00
  16   16   10     O    8   --   9.87599394E+01  9.70814068E+00  2.43861490E-01  7.62787654E+00
  17   17   8      O    8   --   8.51197865E+01  9.59532875E+00  1.66888456E-01  7.56631176E+00
  18   18   7      O    8   --   8.18646725E+01  9.44027067E+00  3.72969663E-02  7.48061999E+00
  19   19   10     O    8   --   9.87599394E+01  9.70814068E+00  2.43861490E-01  7.62787654E+00
  20   20   9      O    8   --   9.86709347E+01  9.58531748E+00 -4.17028651E-02  7.61914145E+00
  21   21   11     O    8   --   8.50266723E+01  9.38979242E+00 -2.77664905E-01  7.39219610E+00
  22   22   11     O    8   --   8.50266723E+01  9.38979242E+00 -2.77664905E-01  7.39219610E+00
  23   23   12     O    8   --   1.00783382E+02  9.63253671E+00 -1.01507944E-01  7.60448348E+00
  24   24   12     O    8   --   1.00783382E+02  9.63253671E+00 -1.01507944E-01  7.60448348E+00
  25   25   13     O    8   --   7.98176785E+01  9.53884087E+00 -1.18847007E-01  7.46672005E+00
  26   26   14     O    8   --   8.46834759E+01  9.56290239E+00 -1.18506420E-01  7.55017043E+00
  27   27   15     O    8   --   9.81595907E+01  9.63425997E+00  7.68241683E-02  7.62107446E+00
  28   28   16     O    8   --   9.96220103E+01  9.65231760E+00  7.82190529E-02  7.60489434E+00
  29   29   17     O    8   --   8.72924202E+01  9.57305348E+00  1.52329449E-01  7.57445547E+00
  30   30   18     O    8   --   8.33536436E+01  9.51562840E+00  2.52570327E-01  7.55119587E+00
  31   31   19     O    8   --   1.00256257E+02  9.59639728E+00 -3.76634586E-01  7.60631837E+00
  32   32   20     O    8   --   9.79759922E+01  9.58527927E+00 -1.19083221E-01  7.62064592E+00
  33   33   21     O    8   --   8.49845972E+01  9.40321715E+00 -6.53550355E-02  7.39732770E+00
  34   34   22     O    8   --   8.18327547E+01  9.30918291E+00  1.98584945E-02  7.34234138E+00
  35   35   23     O    8   --   9.91692521E+01  9.66926731E+00  2.49013192E-01  7.62633387E+00
  36   36   24     O    8   --   9.95331711E+01  9.62103783E+00  1.98412774E-01  7.62567065E+00
  37   37   18     O    8   --   8.33536436E+01  9.51562840E+00  2.52570327E-01  7.55119587E+00
  38   38   17     O    8   --   8.72924202E+01  9.57305348E+00  1.52329449E-01  7.57445547E+00
  39   39   20     O    8   --   9.79759922E+01  9.58527927E+00 -1.19083221E-01  7.62064592E+00
  40   40   19     O    8   --   1.00256257E+02  9.59639728E+00 -3.76634586E-01  7.60631837E+00
  41   41   14     O    8   --   8.46834759E+01  9.56290239E+00 -1.18506420E-01  7.55017043E+00
  42   42   13     O    8   --   7.98176785E+01  9.53884087E+00 -1.18847007E-01  7.46672005E+00
  43   43   16     O    8   --   9.96220103E+01  9.65231760E+00  7.82190529E-02  7.60489434E+00
  44   44   15     O    8   --   9.81595907E+01  9.63425997E+00  7.68241683E-02  7.62107446E+00
  45   45   22     O    8   --   8.18327547E+01  9.30918291E+00  1.98584945E-02  7.34234138E+00
  46   46   21     O    8   --   8.49845972E+01  9.40321715E+00 -6.53550355E-02  7.39732770E+00
  47   47   24     O    8   --   9.95331711E+01  9.62103783E+00  1.98412774E-01  7.62567065E+00
  48   48   23     O    8   --   9.91692521E+01  9.66926731E+00  2.49013192E-01  7.62633387E+00
  49   49   25     Mg   12  --   3.02711696E+01  1.05133608E+01  2.24007782E-01  3.27884999E-01
  50   50   26     Mg   12  --   3.25425811E+01  1.01945815E+01 -3.33972670E-02  2.97778473E-01
  51   51   26     Mg   12  --   3.25425811E+01  1.01945815E+01 -3.33972670E-02  2.97778473E-01
  52   52   25     Mg   12  --   3.02711696E+01  1.05133608E+01  2.24007782E-01  3.27884999E-01
  53   53   27     Mg   12  --   3.25707486E+01  1.00995199E+01 -2.43254641E-01  2.98786678E-01
  54   54   28     Mg   12  --   3.28532561E+01  1.01424778E+01 -7.67213062E-02  2.97046744E-01
  55   55   29     Mg   12  --   2.99377791E+01  1.19547031E+01  2.27814453E-01  3.27412106E-01
  56   56   28     Mg   12  --   3.28532561E+01  1.01424778E+01 -7.67213062E-02  2.97046744E-01
  57   57   27     Mg   12  --   3.25707486E+01  1.00995199E+01 -2.43254641E-01  2.98786678E-01
  58   58   30     Ga   31  --   4.98119539E+01  2.74693584E+01  9.67622222E-04  1.10402140E+01
  59   59   30     Ga   31  --   4.98119539E+01  2.74693584E+01  9.67622221E-04  1.10402140E+01
  60   60   31     Ga   31  --   4.96581452E+01  2.80893941E+01 -1.23332503E-01  1.10394979E+01
  61   61   32     Ga   31  --   4.88753222E+01  2.92491814E+01  1.64341527E-01  1.10329044E+01
  62   62   32     Ga   31  --   4.88753222E+01  2.92491814E+01  1.64341527E-01  1.10329044E+01
  63   63   31     Ga   31  --   4.96581452E+01  2.80893941E+01 -1.23332503E-01  1.10394979E+01
------------------------------------------------------------------------------------------------
  Sum                            4.00270626E+03  6.38667812E+02 -1.50476853E-13  3.48000000E+02
```

critic2 took 4.3 s, reading the grids included, with 16 threads (Intel(R) Xeon(R) Processor).

Then they were found with those settings in the hybrid HSE06.

```
       N       E                     dE             d eps       ncg     rms          rms(c)
DAV:   1    -0.533833429813E+03   -0.53383E+03   -0.38531E+00  2440   0.148E+01    0.377E+00
DAV:   2    -0.533885546599E+03   -0.52117E-01   -0.51760E-01  2004   0.362E+00    0.352E+00
DAV:   3    -0.533881340089E+03    0.42065E-02   -0.50040E-02  2320   0.100E+00    0.301E+00
DAV:   4    -0.533882038454E+03   -0.69836E-03   -0.11296E-02  1968   0.457E-01    0.242E+00
DAV:   5    -0.533882602233E+03   -0.56378E-03   -0.13220E-03   940   0.186E-01    0.185E+00
DAV:   6    -0.533882887286E+03   -0.28505E-03   -0.10882E-03   872   0.137E-01    0.143E+00
DAV:   7    -0.533883084013E+03   -0.19673E-03   -0.65634E-04   880   0.153E-01    0.110E+00
DAV:   8    -0.533883223986E+03   -0.13997E-03   -0.59324E-04   856   0.107E-01    0.857E-01
DAV:   9    -0.533883324334E+03   -0.10035E-03   -0.38836E-04   836   0.117E-01    0.662E-01
DAV:  10    -0.533883392484E+03   -0.68151E-04   -0.32358E-04   836   0.840E-02    0.524E-01
DAV:  11    -0.533883440722E+03   -0.48238E-04   -0.22305E-04   828   0.879E-02    0.409E-01
DAV:  12    -0.533883472995E+03   -0.32272E-04   -0.17599E-04   820   0.624E-02    0.328E-01
DAV:  13    -0.533883495248E+03   -0.22254E-04   -0.12330E-04   792   0.654E-02    0.258E-01
DAV:  14    -0.533883510196E+03   -0.14947E-04   -0.95695E-05   788   0.446E-02
   1 F= -.53388351E+03 E0= -.53388351E+03  d E =-.166638E-16
```

```
* Integrated atomic properties
# Integrable properties 1 to 4
# Id   cp   ncp   Name  Z   mult     Volume            Pop             Lap          electrons
  1    1    1      B    5   --   1.08306975E+01  2.60936072E+00 -7.80255594E-02  6.19941346E-01
  2    2    2      B    5   --   1.06160138E+01  2.61489904E+00 -7.31611537E-02  6.16385040E-01
  3    3    2      B    5   --   1.06160138E+01  2.61489905E+00 -7.31611552E-02  6.16385041E-01
  4    4    1      B    5   --   1.08306977E+01  2.60936073E+00 -7.80255607E-02  6.19941348E-01
  5    5    3      B    5   --   1.06602770E+01  2.61842012E+00  3.10483900E-02  6.19629355E-01
  6    6    4      B    5   --   1.08072976E+01  2.60486014E+00 -4.14717476E-02  6.19056319E-01
  7    7    5      B    5   --   1.07998990E+01  2.61430149E+00 -6.40374225E-02  6.18023077E-01
  8    8    6      B    5   --   1.06249489E+01  2.61148757E+00 -5.70226831E-02  6.18119614E-01
  9    9    6      B    5   --   1.06249489E+01  2.61148757E+00 -5.70226831E-02  6.18119614E-01
  10   10   5      B    5   --   1.07998990E+01  2.61430148E+00 -6.40374224E-02  6.18023079E-01
  11   11   4      B    5   --   1.08072977E+01  2.60486015E+00 -4.14717484E-02  6.19056321E-01
  12   12   3      B    5   --   1.06602770E+01  2.61842012E+00  3.10483913E-02  6.19629359E-01
  13   13   7      O    8   --   8.20492170E+01  9.44369832E+00  3.31108055E-02  7.48404975E+00
  14   14   8      O    8   --   8.50890947E+01  9.59203012E+00  1.78185526E-01  7.56320733E+00
  15   15   9      O    8   --   9.85605758E+01  9.57650499E+00 -3.87447051E-02  7.61042517E+00
  16   16   10     O    8   --   9.86060054E+01  9.70100188E+00  2.32796865E-01  7.62093044E+00
  17   17   8      O    8   --   8.50890950E+01  9.59203013E+00  1.78185532E-01  7.56320734E+00
  18   18   7      O    8   --   8.20492167E+01  9.44369832E+00  3.31108153E-02  7.48404973E+00
  19   19   10     O    8   --   9.86060052E+01  9.70100188E+00  2.32796862E-01  7.62093042E+00
  20   20   9      O    8   --   9.85605760E+01  9.57650500E+00 -3.87447081E-02  7.61042519E+00
  21   21   11     O    8   --   8.51591587E+01  9.39370481E+00 -2.78927289E-01  7.39609395E+00
  22   22   11     O    8   --   8.51591585E+01  9.39370480E+00 -2.78927292E-01  7.39609394E+00
  23   23   12     O    8   --   1.00620117E+02  9.62597889E+00 -1.13051138E-01  7.59797727E+00
  24   24   12     O    8   --   1.00620117E+02  9.62597890E+00 -1.13051134E-01  7.59797727E+00
  25   25   13     O    8   --   8.00139615E+01  9.54291558E+00 -1.15801200E-01  7.47085464E+00
  26   26   14     O    8   --   8.47445762E+01  9.56226358E+00 -9.03464807E-02  7.54960499E+00
  27   27   15     O    8   --   9.80742544E+01  9.62614632E+00  7.80362467E-02  7.61306343E+00
  28   28   16     O    8   --   9.94630079E+01  9.64581085E+00  4.80250180E-02  7.59851512E+00
  29   29   17     O    8   --   8.72598817E+01  9.56962003E+00  1.51681489E-01  7.57121131E+00
  30   30   18     O    8   --   8.33247810E+01  9.51250249E+00  2.55170563E-01  7.54818849E+00
  31   31   19     O    8   --   1.00075299E+02  9.58921838E+00 -3.11215108E-01  7.59921629E+00
  32   32   20     O    8   --   9.78691617E+01  9.57656669E+00 -1.20040096E-01  7.61205774E+00
  33   33   21     O    8   --   8.51202385E+01  9.40703266E+00 -6.44548752E-02  7.40114046E+00
  34   34   22     O    8   --   8.20751867E+01  9.31846058E+00  8.50199951E-03  7.35149117E+00
  35   35   23     O    8   --   9.89771807E+01  9.66142436E+00  2.27714788E-01  7.61866695E+00
  36   36   24     O    8   --   9.93750936E+01  9.61384186E+00  1.91397515E-01  7.61860966E+00
  37   37   18     O    8   --   8.33247809E+01  9.51250249E+00  2.55170523E-01  7.54818849E+00
  38   38   17     O    8   --   8.72598819E+01  9.56962002E+00  1.51681482E-01  7.57121132E+00
  39   39   20     O    8   --   9.78691617E+01  9.57656670E+00 -1.20040119E-01  7.61205774E+00
  40   40   19     O    8   --   1.00075299E+02  9.58921837E+00 -3.11215052E-01  7.59921630E+00
  41   41   14     O    8   --   8.47445762E+01  9.56226358E+00 -9.03465105E-02  7.54960499E+00
  42   42   13     O    8   --   8.00139617E+01  9.54291558E+00 -1.15801239E-01  7.47085465E+00
  43   43   16     O    8   --   9.94630080E+01  9.64581085E+00  4.80250146E-02  7.59851512E+00
  44   44   15     O    8   --   9.80742544E+01  9.62614632E+00  7.80362629E-02  7.61306343E+00
  45   45   22     O    8   --   8.20751865E+01  9.31846057E+00  8.50199088E-03  7.35149116E+00
  46   46   21     O    8   --   8.51202388E+01  9.40703266E+00 -6.44548802E-02  7.40114048E+00
  47   47   24     O    8   --   9.93750938E+01  9.61384185E+00  1.91397506E-01  7.61860968E+00
  48   48   23     O    8   --   9.89771807E+01  9.66142436E+00  2.27714793E-01  7.61866695E+00
  49   49   25     Mg   12  --   3.03649515E+01  1.05201485E+01  2.09085367E-01  3.34178559E-01
  50   50   26     Mg   12  --   3.26695333E+01  1.02008092E+01 -2.27909360E-02  3.03414664E-01
  51   51   26     Mg   12  --   3.26695333E+01  1.02008092E+01 -2.27909306E-02  3.03414662E-01
  52   52   25     Mg   12  --   3.03649515E+01  1.05201485E+01  2.09085354E-01  3.34178554E-01
  53   53   27     Mg   12  --   3.26958213E+01  1.01056560E+01 -2.28855832E-01  3.04351611E-01
  54   54   28     Mg   12  --   3.29823387E+01  1.01485433E+01 -7.44824206E-02  3.02531736E-01
  55   55   29     Mg   12  --   3.00281216E+01  1.19611431E+01  2.04211097E-01  3.33315481E-01
  56   56   28     Mg   12  --   3.29823388E+01  1.01485433E+01 -7.44824179E-02  3.02531742E-01
  57   57   27     Mg   12  --   3.26958213E+01  1.01056560E+01 -2.28855823E-01  3.04351621E-01
  58   58   30     Ga   31  --   4.93001805E+01  2.74490653E+01  6.81456032E-03  1.10204651E+01
  59   59   30     Ga   31  --   4.93001808E+01  2.74490653E+01  6.81455268E-03  1.10204651E+01
  60   60   31     Ga   31  --   4.91375126E+01  2.80688711E+01 -8.14988555E-02  1.10195006E+01
  61   61   32     Ga   31  --   4.83928037E+01  2.92282225E+01  1.00252865E-01  1.10124411E+01
  62   62   32     Ga   31  --   4.83928038E+01  2.92282225E+01  1.00252819E-01  1.10124411E+01
  63   63   31     Ga   31  --   4.91375121E+01  2.80688711E+01 -8.14988168E-02  1.10195006E+01
------------------------------------------------------------------------------------------------
  Sum                            4.00270626E+03  6.38667878E+02 -7.44838913E-12  3.48000000E+02
```

The error bar is the root of the sum of the squares of the two changes in each element's mean. It covers the settings and the choice between these two functionals, and not the choice of how to divide space.

| Element | First run (e) | Lighter settings (e) | HSE06 (e) | ± |
| --- | --- | --- | --- | --- |
| Mg | +1.693 | +1.692 | +1.686 | 0.006 |
| Ga | +1.965 | +1.962 | +1.983 | 0.020 |
| B | +2.399 | +2.396 | +2.381 | 0.015 |
| O | -1.551 | -1.549 | -1.546 | 0.003 |

Hirshfeld's rule divides space otherwise. It shares the density at each point among the atoms in proportion to their free, neutral densities, and usually gives smaller charges. Here it was applied to the smooth valence density of the first run.

```
* Integrated atomic properties
# Integrable properties 1 to 4
# Id   cp   ncp   Name  Z   mult     Volume            Pop             Lap          electrons
  1    1    1      B    5   --   6.54008326E+01  4.71064861E+00  4.04107365E+00  2.73287208E+00
  2    2    2      B    5   --   6.65372839E+01  4.70865889E+00  4.05575941E+00  2.72964290E+00
  3    3    2      B    5   --   6.65372839E+01  4.70865889E+00  4.05575941E+00  2.72964290E+00
  4    4    1      B    5   --   6.54008326E+01  4.71064861E+00  4.04107365E+00  2.73287208E+00
  5    5    3      B    5   --   6.64316656E+01  4.72348870E+00  4.09319802E+00  2.73928092E+00
  6    6    4      B    5   --   6.51625652E+01  4.70354005E+00  4.02599841E+00  2.72587887E+00
  7    7    5      B    5   --   6.51539680E+01  4.70886576E+00  4.00358022E+00  2.72419469E+00
  8    8    6      B    5   --   6.59488291E+01  4.70936241E+00  4.05432500E+00  2.72956587E+00
  9    9    6      B    5   --   6.59488291E+01  4.70936241E+00  4.05432500E+00  2.72956587E+00
  10   10   5      B    5   --   6.51539680E+01  4.70886576E+00  4.00358022E+00  2.72419469E+00
  11   11   4      B    5   --   6.51625652E+01  4.70354005E+00  4.02599841E+00  2.72587887E+00
  12   12   3      B    5   --   6.64316656E+01  4.72348870E+00  4.09319802E+00  2.73928092E+00
  13   13   7      O    8   --   4.82027480E+01  8.22836021E+00 -2.80897867E+00  6.24257264E+00
  14   14   8      O    8   --   4.77442977E+01  8.25585743E+00 -3.01004356E+00  6.23146741E+00
  15   15   9      O    8   --   5.64588315E+01  8.18806382E+00 -2.91412411E+00  6.18218269E+00
  16   16   10     O    8   --   5.25675260E+01  8.30235684E+00 -3.05995120E+00  6.24287392E+00
  17   17   8      O    8   --   4.77442977E+01  8.25585743E+00 -3.01004356E+00  6.23146741E+00
  18   18   7      O    8   --   4.82027480E+01  8.22836021E+00 -2.80897867E+00  6.24257264E+00
  19   19   10     O    8   --   5.25675260E+01  8.30235684E+00 -3.05995120E+00  6.24287392E+00
  20   20   9      O    8   --   5.64588315E+01  8.18806382E+00 -2.91412411E+00  6.18218269E+00
  21   21   11     O    8   --   5.00613386E+01  8.35848817E+00 -2.57831699E+00  6.29786070E+00
  22   22   11     O    8   --   5.00613386E+01  8.35848817E+00 -2.57831699E+00  6.29786070E+00
  23   23   12     O    8   --   5.56889958E+01  8.30542017E+00 -2.81631927E+00  6.27170856E+00
  24   24   12     O    8   --   5.56889958E+01  8.30542017E+00 -2.81631927E+00  6.27170856E+00
  25   25   13     O    8   --   4.75016575E+01  8.23935100E+00 -2.80305389E+00  6.23898597E+00
  26   26   14     O    8   --   4.82199753E+01  8.37701367E+00 -2.97237858E+00  6.24526632E+00
  27   27   15     O    8   --   5.58609262E+01  8.19249815E+00 -2.95735777E+00  6.18059575E+00
  28   28   16     O    8   --   5.53250706E+01  8.30456382E+00 -2.81808967E+00  6.27136744E+00
  29   29   17     O    8   --   4.84817562E+01  8.24912344E+00 -3.02350740E+00  6.23076881E+00
  30   30   18     O    8   --   4.74388408E+01  8.24520190E+00 -2.98501429E+00  6.22751544E+00
  31   31   19     O    8   --   5.55548237E+01  8.30179747E+00 -2.80978658E+00  6.27255171E+00
  32   32   20     O    8   --   5.60837123E+01  8.19451994E+00 -2.92042117E+00  6.18283384E+00
  33   33   21     O    8   --   4.99492655E+01  8.32550381E+00 -2.58146108E+00  6.30025311E+00
  34   34   22     O    8   --   4.97125115E+01  8.33957010E+00 -2.53480292E+00  6.29725154E+00
  35   35   23     O    8   --   5.27916869E+01  8.27217925E+00 -3.04491557E+00  6.24240825E+00
  36   36   24     O    8   --   5.28215398E+01  8.37155148E+00 -3.06579268E+00  6.24221511E+00
  37   37   18     O    8   --   4.74388408E+01  8.24520190E+00 -2.98501429E+00  6.22751544E+00
  38   38   17     O    8   --   4.84817562E+01  8.24912344E+00 -3.02350740E+00  6.23076881E+00
  39   39   20     O    8   --   5.60837123E+01  8.19451994E+00 -2.92042117E+00  6.18283384E+00
  40   40   19     O    8   --   5.55548237E+01  8.30179747E+00 -2.80978658E+00  6.27255171E+00
  41   41   14     O    8   --   4.82199753E+01  8.37701367E+00 -2.97237858E+00  6.24526632E+00
  42   42   13     O    8   --   4.75016575E+01  8.23935100E+00 -2.80305389E+00  6.23898597E+00
  43   43   16     O    8   --   5.53250706E+01  8.30456382E+00 -2.81808967E+00  6.27136744E+00
  44   44   15     O    8   --   5.58609262E+01  8.19249815E+00 -2.95735777E+00  6.18059575E+00
  45   45   22     O    8   --   4.97125115E+01  8.33957010E+00 -2.53480292E+00  6.29725154E+00
  46   46   21     O    8   --   4.99492655E+01  8.32550381E+00 -2.58146108E+00  6.30025311E+00
  47   47   24     O    8   --   5.28215398E+01  8.37155148E+00 -3.06579268E+00  6.24221511E+00
  48   48   23     O    8   --   5.27916869E+01  8.27217925E+00 -3.04491557E+00  6.24240825E+00
  49   49   25     Mg   12  --   8.00758793E+01  1.15941394E+01  3.70562252E+00  1.77246600E+00
  50   50   26     Mg   12  --   9.33543076E+01  1.15477451E+01  3.77718977E+00  1.69598994E+00
  51   51   26     Mg   12  --   9.33543076E+01  1.15477451E+01  3.77718977E+00  1.69598994E+00
  52   52   25     Mg   12  --   8.00758793E+01  1.15941394E+01  3.70562252E+00  1.77246600E+00
  53   53   27     Mg   12  --   9.31487470E+01  1.15942302E+01  3.78385688E+00  1.69704458E+00
  54   54   28     Mg   12  --   9.41055076E+01  1.14759221E+01  3.79951446E+00  1.69419293E+00
  55   55   29     Mg   12  --   7.85972436E+01  1.26054586E+01  3.76069767E+00  1.77745143E+00
  56   56   28     Mg   12  --   9.41055076E+01  1.14759221E+01  3.79951446E+00  1.69419293E+00
  57   57   27     Mg   12  --   9.31487470E+01  1.15942302E+01  3.78385688E+00  1.69704458E+00
  58   58   30     Ga   31  --   9.28602667E+01  2.92352099E+01  3.47742229E+00  1.24890369E+01
  59   59   30     Ga   31  --   9.28602667E+01  2.92352099E+01  3.47742229E+00  1.24890369E+01
  60   60   31     Ga   31  --   9.24202804E+01  2.95345920E+01  3.46208478E+00  1.24877467E+01
  61   61   32     Ga   31  --   9.09888695E+01  2.97791037E+01  3.54434117E+00  1.24926816E+01
  62   62   32     Ga   31  --   9.09888695E+01  2.97791037E+01  3.54434117E+00  1.24926816E+01
  63   63   31     Ga   31  --   9.24202804E+01  2.95345920E+01  3.46208478E+00  1.24877467E+01
------------------------------------------------------------------------------------------------
  Sum                            4.00270626E+03  6.36759314E+02  2.37809772E-11  3.47999998E+02
```

critic2 took 32.3 s, reading the grids included, with 16 threads (AMD EPYC).

| Element | Valence | Mean N | Hirshfeld charge (e) | Bader charge (e) |
| --- | --- | --- | --- | --- |
| Mg | 2 | 1.722 | +0.278 | +1.693 |
| Ga | 13 | 12.490 | +0.510 | +1.965 |
| B | 3 | 2.730 | +0.270 | +2.399 |
| O | 6 | 6.245 | -0.245 | -1.551 |

The nominal charges are oxidation states that were assumed with the composition, and not calculated, so they need not be this structure's. Against them the mean Bader charges are Mg +1.69 for +2 (85%), Ga +1.97 for +3 (66%), B +2.40 for +3 (80%) and O -1.55 for -2 (78%).

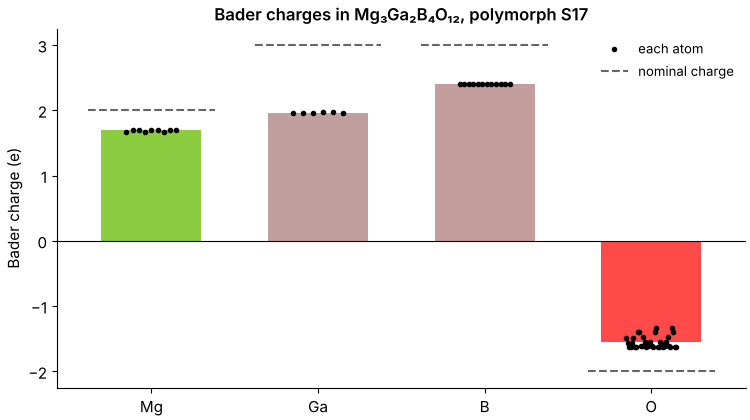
The Bader charge of each atom (dots) and each element's mean (bars), with the assumed nominal charges (dashed).

Neighbours are pairs with no third atom in the sphere that they span, and within 1.2 times either atom's nearest distance, with each distance scaled by the two covalent radii. A contact with under a fifth of the density of the densest one between the same elements is left out, as is one whose line dips twice. Along each pair's straight line the density of all electrons was interpolated, and its least value found. That lies close to the bond critical point of an unbent bond. It is low where closed shells touch, and higher where electrons are shared. Its place divides the distance into two radii.

| Pair | Distance (Å) | In the cell | Least density (e/Å³) | First radius (Å) | Second radius (Å) |
| --- | --- | --- | --- | --- | --- |
| B6–O13 | 1.323 | 2 | 1.632 | 0.44 | 0.89 |
| B3–O10 | 1.324 | 2 | 1.628 | 0.44 | 0.89 |
| B2–O6 | 1.328 | 2 | 1.610 | 0.44 | 0.89 |
| B4–O17 | 1.352 | 2 | 1.514 | 0.45 | 0.91 |
| B1–O4 | 1.354 | 2 | 1.510 | 0.45 | 0.91 |
| B5–O18 | 1.356 | 2 | 1.499 | 0.45 | 0.91 |
| B1–O3 | 1.368 | 2 | 1.412 | 0.45 | 0.92 |
| B3–O14 | 1.375 | 2 | 1.380 | 0.45 | 0.92 |
| B5–O14 | 1.378 | 2 | 1.372 | 0.45 | 0.92 |
| B2–O3 | 1.385 | 2 | 1.339 | 0.46 | 0.93 |
| B4–O9 | 1.385 | 2 | 1.338 | 0.46 | 0.93 |
| B6–O9 | 1.387 | 2 | 1.328 | 0.46 | 0.93 |
| B5–O11 | 1.402 | 2 | 1.300 | 0.46 | 0.94 |
| B4–O8 | 1.408 | 2 | 1.281 | 0.46 | 0.94 |
| B1–O1 | 1.415 | 2 | 1.251 | 0.47 | 0.95 |
| B2–O2 | 1.415 | 2 | 1.245 | 0.47 | 0.95 |
| B6–O12 | 1.430 | 2 | 1.210 | 0.47 | 0.96 |
| B3–O7 | 1.436 | 2 | 1.184 | 0.47 | 0.96 |
| Ga1–O5 | 1.875 | 2 | 0.786 | 0.90 | 0.98 |
| Ga1–O5 | 1.881 | 2 | 0.769 | 0.90 | 0.98 |
| Ga2–O15 | 1.881 | 2 | 0.768 | 0.90 | 0.98 |
| Ga2–O15 | 1.885 | 2 | 0.767 | 0.90 | 0.98 |
| Ga2–O7 | 1.932 | 2 | 0.684 | 0.93 | 1.00 |
| Ga1–O1 | 1.933 | 2 | 0.677 | 0.93 | 1.01 |
| Ga3–O16 | 1.937 | 2 | 0.684 | 0.93 | 1.01 |
| Ga3–O16 | 1.942 | 2 | 0.677 | 0.93 | 1.01 |
| Ga3–O12 | 1.944 | 2 | 0.665 | 0.93 | 1.01 |
| Ga2–O2 | 1.958 | 2 | 0.634 | 0.94 | 1.02 |
| Ga1–O7 | 1.962 | 2 | 0.625 | 0.94 | 1.02 |
| Ga3–O16 | 1.965 | 2 | 0.638 | 0.94 | 1.02 |
| Ga2–O1 | 1.999 | 2 | 0.571 | 0.96 | 1.04 |
| Ga1–O11 | 2.007 | 2 | 0.567 | 0.96 | 1.04 |
| Ga3–O8 | 2.050 | 2 | 0.500 | 0.98 | 1.07 |
| Ga3–O8 | 2.271 | 2 | 0.304 | 1.07 | 1.20 |
| Mg5–O8 | 1.988 | 2 | 0.346 | 0.85 | 1.13 |
| Mg1–O15 | 1.989 | 2 | 0.351 | 0.86 | 1.13 |
| Mg5–O12 | 1.997 | 2 | 0.335 | 0.86 | 1.14 |
| Mg1–O5 | 2.002 | 2 | 0.340 | 0.86 | 1.14 |
| Mg2–O6 | 2.004 | 2 | 0.316 | 0.88 | 1.12 |
| Mg4–O13 | 2.005 | 2 | 0.314 | 0.88 | 1.12 |
| Mg3–O10 | 2.014 | 2 | 0.306 | 0.89 | 1.13 |
| Mg1–O2 | 2.027 | 2 | 0.304 | 0.87 | 1.16 |
| Mg2–O6 | 2.031 | 2 | 0.295 | 0.87 | 1.16 |
| Mg1–O11 | 2.042 | 2 | 0.289 | 0.88 | 1.16 |
| Mg3–O10 | 2.042 | 2 | 0.285 | 0.88 | 1.16 |
| Mg4–O13 | 2.047 | 2 | 0.283 | 0.88 | 1.17 |
| Mg3–O17 | 2.080 | 2 | 0.268 | 0.89 | 1.19 |
| Mg3–O15 | 2.087 | 2 | 0.259 | 0.90 | 1.19 |
| Mg2–O4 | 2.088 | 2 | 0.263 | 0.90 | 1.19 |
| Mg4–O18 | 2.098 | 2 | 0.257 | 0.90 | 1.20 |
| Mg2–O5 | 2.102 | 2 | 0.247 | 0.90 | 1.20 |
| Mg1–O2 | 2.109 | 2 | 0.246 | 0.91 | 1.20 |
| Mg1–O11 | 2.115 | 2 | 0.239 | 0.91 | 1.21 |
| Mg5–O12 | 2.120 | 2 | 0.233 | 0.91 | 1.21 |
| Mg4–O16 | 2.129 | 2 | 0.230 | 0.92 | 1.21 |
| Mg4–O17 | 2.142 | 2 | 0.220 | 0.92 | 1.22 |
| Mg3–O18 | 2.145 | 2 | 0.219 | 0.92 | 1.22 |
| Mg2–O4 | 2.159 | 2 | 0.211 | 0.93 | 1.23 |
| Mg4–O17 | 2.227 | 2 | 0.179 | 0.96 | 1.27 |
| Mg3–O18 | 2.237 | 2 | 0.174 | 0.96 | 1.28 |
| Mg2–O4 | 2.243 | 2 | 0.171 | 0.96 | 1.28 |

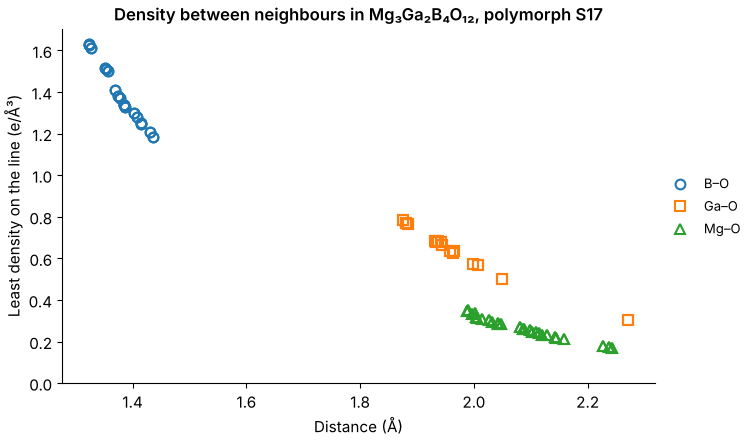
The least electron density on the straight line between each pair of neighbours, against their distance.

This is the density in e/Å³ along the densest contact of each pair of elements, against the share of the way from the first atom to the second.

| Share | B–O, 1.32 Å | Ga–O, 1.88 Å | Mg–O, 1.99 Å |
| --- | --- | --- | --- |
| 0.15 | 13.5 | 51.5 | 18.3 |
| 0.20 | 4.9 | 24 | 7.71 |
| 0.25 | 2.37 | 9.89 | 3.12 |
| 0.30 | 1.71 | 4.12 | 1.29 |
| 0.35 | 1.64 | 1.91 | 0.605 |
| 0.40 | 1.79 | 1.09 | 0.381 |
| 0.45 | 2.05 | 0.821 | 0.357 |
| 0.50 | 2.38 | 0.797 | 0.44 |
| 0.55 | 2.81 | 0.926 | 0.612 |
| 0.60 | 3.36 | 1.21 | 0.903 |
| 0.65 | 4.06 | 1.69 | 1.38 |
| 0.70 | 4.92 | 2.41 | 2.12 |
| 0.75 | 5.91 | 3.47 | 3.25 |
| 0.80 | 7.3 | 4.9 | 4.86 |
| 0.85 | 12.6 | 6.72 | 6.92 |

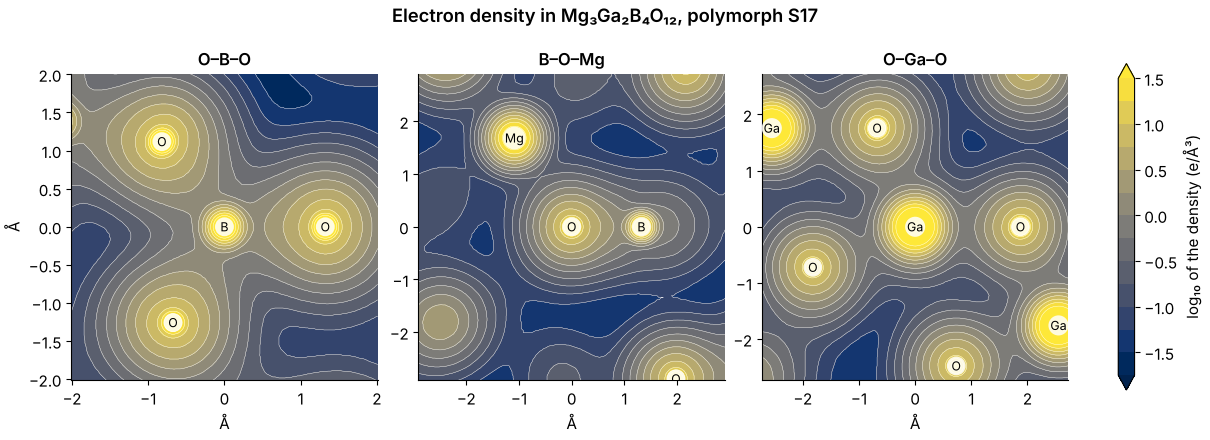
The density of all electrons in planes through O–B–O, B–O–Mg and O–Ga–O, with contours a quarter of a decade apart. Atoms within 0.35 Å of a plane are labelled.

The electron localisation function, ELF, is near 1 where electrons pair, 0.5 in a uniform gas, and near 0 between closed shells. It was found from the smooth valence orbitals on a grid of 20×48×160 points, so it is only qualitative near a nucleus, and means nothing inside the cores. These are its values along the same lines.

| Share | B–O | Ga–O | Mg–O |
| --- | --- | --- | --- |
| 0.25 | 0.51 | 0.05 | 0.07 |
| 0.30 | 0.69 | 0.11 | 0.19 |
| 0.35 | 0.81 | 0.16 | 0.37 |
| 0.40 | 0.86 | 0.18 | 0.55 |
| 0.45 | 0.88 | 0.20 | 0.68 |
| 0.50 | 0.88 | 0.32 | 0.76 |
| 0.55 | 0.87 | 0.55 | 0.81 |
| 0.60 | 0.85 | 0.74 | 0.85 |
| 0.65 | 0.80 | 0.82 | 0.87 |
| 0.70 | 0.73 | 0.82 | 0.88 |
| 0.75 | 0.62 | 0.79 | 0.85 |

| Pair | Mean ELF where the density is least |
| --- | --- |
| B–O | 0.75 |
| Ga–O | 0.21 |
| Mg–O | 0.59 |

Only the outer shell of Mg and B counts in this ELF, which raises it beside those elements even where a bond is ionic. A high value there doesn't show covalent bonding.

Its maxima above 0.6 that lie over 0.45 Å from every nucleus mark bonding pairs, lone pairs, or the closed outer shell of an anion or a cation. One this close to a heavy atom can lie inside its core. In a void with almost no density the function is unreliable. Those over 0.5 Å beyond the nearest atom's covalent radius aren't listed. This is the highest beside each site.

| Nearest site | ELF | Fractional position | Distance (Å) | Next nearest | Its distance (Å) |
| --- | --- | --- | --- | --- | --- |
| O3 | 0.91 | 0.250 0.604 0.475 | 0.60 | B2 | 1.70 |
| O14 | 0.90 | 0.750 0.896 0.806 | 0.55 | B3 | 1.65 |
| O9 | 0.90 | 0.300 0.083 0.862 | 0.56 | B4 | 1.64 |
| O8 | 0.89 | 0.450 0.146 0.969 | 0.70 | Mg5 | 1.31 |
| O2 | 0.89 | 0.150 0.479 0.400 | 0.69 | B2 | 0.73 |
| O18 | 0.89 | 0.800 0.583 0.819 | 0.64 | Mg4 | 1.47 |
| O17 | 0.88 | 0.300 0.375 0.850 | 0.60 | Mg3 | 1.50 |
| B3 | 0.88 | 0.850 0.979 0.775 | 0.65 | O14 | 0.73 |
| O16 | 0.88 | 0.250 0.438 0.062 | 0.57 | Mg4 | 1.56 |
| O5 | 0.88 | 0.750 0.125 0.400 | 0.64 | Mg2 | 1.47 |
| O4 | 0.88 | 0.300 0.896 0.488 | 0.69 | Mg2 | 1.41 |
| O13 | 0.88 | 0.700 0.229 0.144 | 0.62 | B6 | 1.68 |
| B5 | 0.88 | 0.750 0.729 0.738 | 0.68 | O11 | 0.73 |
| O11 | 0.88 | 0.400 0.312 0.300 | 0.65 | Mg1 | 1.42 |
| O1 | 0.88 | 0.650 0.208 0.600 | 0.63 | B1 | 0.79 |
| B1 | 0.88 | 0.300 0.854 0.444 | 0.65 | O4 | 0.71 |
| O12 | 0.88 | 0.100 0.896 0.931 | 0.72 | B6 | 0.73 |
| O7 | 0.88 | 0.950 0.062 0.731 | 0.61 | B3 | 0.83 |
| O10 | 0.88 | 0.850 0.188 0.812 | 0.63 | B3 | 1.66 |
| O15 | 0.88 | 0.650 0.625 0.269 | 0.57 | Mg3 | 1.53 |
| O6 | 0.88 | 0.250 0.292 0.475 | 0.59 | B2 | 1.69 |
| B6 | 0.88 | 0.200 0.833 0.894 | 0.65 | O13 | 0.68 |
| B2 | 0.87 | 0.850 0.604 0.556 | 0.65 | O6 | 0.72 |

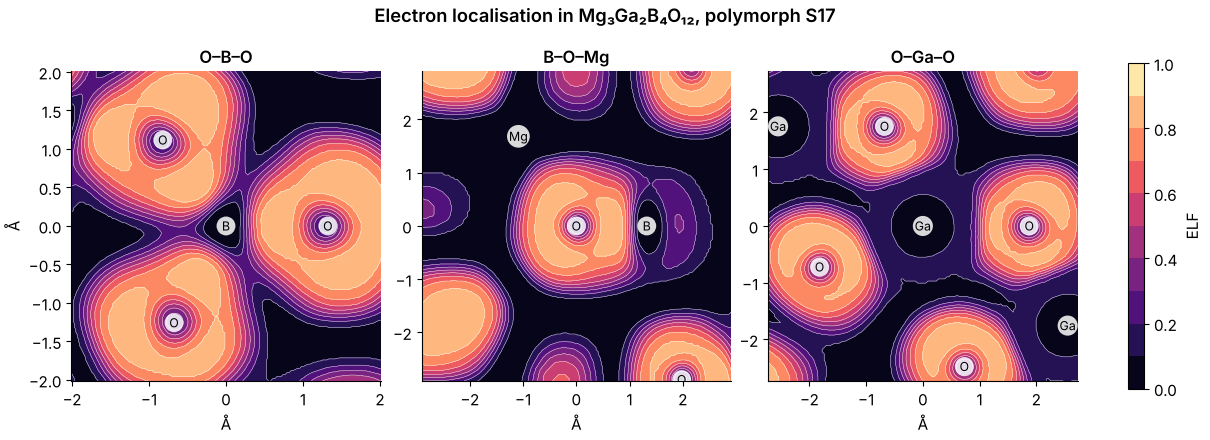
The electron localisation function of the valence electrons in planes through O–B–O, B–O–Mg and O–Ga–O. Atoms within 0.35 Å of a plane are labelled, and values inside their cores mean nothing. Any specks or ragged edges where the density is low are numerical noise.

VASP averages an electron's electrostatic energy in the smooth density over a small sphere round each nucleus. Between atoms of one element, a lower energy tends to bind the core electrons more tightly. It isn't a core level, which also feels exchange and correlation, and the true shape of the atom's own shells inside its sphere. So calculated core levels can split by more or less. These are VASP's values in eV, with the atoms in order of atomic number.

```
 average (electrostatic) potential at core
       1 -29.4395       2 -29.0582       3 -29.0582       4 -29.4395       5 -29.2673
       6 -29.5377       7 -29.4251       8 -29.2981       9 -29.2981      10 -29.4251
      11 -29.5378      12 -29.2673      13-120.1220      14-119.6167      15-119.5497
      16-118.9101      17-119.6167      18-120.1220      19-118.9101      20-119.5497
      21-119.1012      22-119.1012      23-118.1217      24-118.1217      25-120.1510
      26-119.8380      27-119.7123      28-118.3127      29-119.7766      30-119.9079
      31-118.3011      32-119.6605      33-119.0329      34-119.3042      35-118.9580
      36-118.8925      37-119.9079      38-119.7766      39-119.6605      40-118.3011
      41-119.8380      42-120.1510      43-118.3127      44-119.7123      45-119.3042
      46-119.0329      47-118.8925      48-118.9580      49 -38.1525      50 -37.7324
      51 -37.7324      52 -38.1525      53 -37.7857      54 -37.8555      55 -38.3071
      56 -37.8555      57 -37.7857      58-116.0601      59-116.0601      60-116.0124
      61-116.1580      62-116.1580      63-116.0124
```

| Site | Energy at the core (eV) | Below the element's mean (eV) | Madelung potential of the Bader charges (V) | Of the nominal charges (V) |
| --- | --- | --- | --- | --- |
| Mg1 | -38.153 | +0.22 | -18.54 | -22.83 |
| Mg2 | -37.732 | -0.20 | -22.05 | -27.66 |
| Mg3 | -37.786 | -0.14 | -22.04 | -27.60 |
| Mg4 | -37.855 | -0.07 | -21.97 | -27.47 |
| Mg5 | -38.307 | +0.38 | -18.33 | -21.84 |
| Ga1 | -116.060 | -0.02 | -21.80 | -31.42 |
| Ga2 | -116.012 | -0.06 | -21.70 | -31.24 |
| Ga3 | -116.158 | +0.08 | -21.59 | -31.27 |
| B1 | -29.439 | +0.10 | -34.15 | -42.73 |
| B2 | -29.058 | -0.28 | -34.71 | -43.77 |
| B3 | -29.267 | -0.07 | -34.13 | -42.63 |
| B4 | -29.538 | +0.20 | -34.42 | -43.16 |
| B5 | -29.425 | +0.09 | -34.46 | -43.34 |
| B6 | -29.298 | -0.04 | -34.39 | -43.21 |
| O1 | -120.122 | +0.83 | +23.19 | +32.75 |
| O2 | -119.617 | +0.32 | +24.24 | +31.04 |
| O3 | -119.550 | +0.26 | +25.47 | +31.40 |
| O4 | -118.910 | -0.38 | +21.63 | +25.71 |
| O5 | -119.101 | -0.19 | +18.45 | +26.59 |
| O6 | -118.122 | -1.17 | +21.29 | +25.35 |
| O7 | -120.151 | +0.86 | +23.16 | +32.96 |
| O8 | -119.838 | +0.55 | +23.73 | +31.35 |
| O9 | -119.712 | +0.42 | +25.52 | +31.37 |
| O10 | -118.313 | -0.98 | +21.67 | +26.32 |
| O11 | -119.777 | +0.48 | +24.27 | +30.95 |
| O12 | -119.908 | +0.62 | +24.17 | +31.41 |
| O13 | -118.301 | -0.99 | +21.56 | +25.99 |
| O14 | -119.660 | +0.37 | +25.66 | +31.72 |
| O15 | -119.033 | -0.26 | +18.57 | +26.70 |
| O16 | -119.304 | +0.01 | +17.88 | +27.26 |
| O17 | -118.958 | -0.33 | +21.54 | +25.49 |
| O18 | -118.892 | -0.40 | +21.37 | +25.09 |

The Madelung potentials are Ewald sums over point charges at the other nuclei. A higher one binds electrons more tightly, but it leaves out the atom's own charge and the shapes of its neighbours, so it need not follow small shifts. Their energy, E = ½ Σ qV, is -22.37 eV per atom with the Bader charges and -36.99 with the nominal ones.

## Thermal expansion and heat capacity of polymorph S17

The phonons here are calculated in the learned interatomic potential that was used for the structure search.

A harmonic crystal doesn't expand. A real one does because its frequencies change with strain, so that straining it can lower the phonons' free energy at the cost of some elastic energy. Two routes are taken. The first expands to first order about the static structure, which gives every direction. The second finds the least of the free energy over several volumes, which also gives the bulk modulus against temperature, but it keeps the static shape of the cell at each volume. Neither includes the change of frequency that the phonons' own amplitudes bring.

### Polymorph S17

The structure (P-1, 63 atoms) was taken from DFT and relaxed again in the learned potential, since phonons need a structure at rest in the forces that are used. Its volume went from 9.415 to 9.494 Å³ per atom, a change of 0.8%, and the furthest that an atom moved within the cell was 0.104 Å. The conventional cell is then a = 3.115, b = 7.602 and c = 25.521 Å, with α = 85.1°, β = 88.4° and γ = 83.5°.

The force constants come from moving each of the 63 atoms of the primitive cell by ±0.02 Å along three axes, in a supercell of 3465 atoms. On a mesh of 18×8×2 wave vectors, which avoids Γ, the frequencies reach 47.49 THz and average 16.56 THz. The lowest is 0.50 THz, so none is imaginary.

The mesh's modes are spread as follows, per atom of the crystal. Each mode is divided among the elements by their shares of its kinetic energy.

| Frequency (THz) | All | B | O | Mg | Ga |
| --- | --- | --- | --- | --- | --- |
| 0.00 to 1.58 | 0.0083 | 0.0007 | 0.0034 | 0.0012 | 0.0030 |
| 1.58 to 3.17 | 0.0629 | 0.0039 | 0.0242 | 0.0064 | 0.0285 |
| 3.17 to 4.75 | 0.1626 | 0.0126 | 0.0740 | 0.0141 | 0.0619 |
| 4.75 to 6.33 | 0.2303 | 0.0172 | 0.1175 | 0.0442 | 0.0513 |
| 6.33 to 7.92 | 0.2661 | 0.0171 | 0.1256 | 0.0818 | 0.0416 |
| 7.92 to 9.50 | 0.2393 | 0.0168 | 0.1335 | 0.0595 | 0.0295 |
| 9.50 to 11.08 | 0.2330 | 0.0146 | 0.1320 | 0.0686 | 0.0177 |
| 11.08 to 12.67 | 0.2239 | 0.0119 | 0.1321 | 0.0626 | 0.0173 |
| 12.67 to 14.25 | 0.1418 | 0.0058 | 0.0834 | 0.0442 | 0.0084 |
| 14.25 to 15.83 | 0.1474 | 0.0084 | 0.1150 | 0.0165 | 0.0075 |
| 15.83 to 17.41 | 0.1969 | 0.0175 | 0.1539 | 0.0176 | 0.0079 |
| 17.41 to 19.00 | 0.0904 | 0.0085 | 0.0736 | 0.0047 | 0.0036 |
| 19.00 to 20.58 | 0.1251 | 0.0171 | 0.1025 | 0.0020 | 0.0036 |
| 20.58 to 22.16 | 0.1763 | 0.0626 | 0.1090 | 0.0025 | 0.0022 |
| 22.16 to 23.75 | 0.1242 | 0.0771 | 0.0454 | 0.0010 | 0.0008 |
| 23.75 to 25.33 | 0.0121 | 0.0014 | 0.0105 | 0.0002 | 0.0000 |
| 25.33 to 26.91 | 0.0833 | 0.0077 | 0.0744 | 0.0008 | 0.0005 |
| 26.91 to 28.50 | 0.0158 | 0.0038 | 0.0120 | 0.0000 | 0.0000 |
| 28.50 to 30.08 | 0.0795 | 0.0130 | 0.0663 | 0.0002 | 0.0000 |
| 33.25 to 34.83 | 0.0105 | 0.0072 | 0.0032 | 0.0000 | 0.0000 |
| 34.83 to 36.41 | 0.0713 | 0.0435 | 0.0276 | 0.0001 | 0.0001 |
| 36.41 to 38.00 | 0.0791 | 0.0478 | 0.0311 | 0.0002 | 0.0001 |
| 38.00 to 39.58 | 0.0303 | 0.0208 | 0.0094 | 0.0001 | 0.0000 |
| 39.58 to 41.16 | 0.0589 | 0.0406 | 0.0181 | 0.0002 | 0.0000 |
| 41.16 to 42.75 | 0.0295 | 0.0205 | 0.0089 | 0.0001 | 0.0000 |
| 42.75 to 44.33 | 0.0654 | 0.0477 | 0.0175 | 0.0001 | 0.0000 |
| 44.33 to 45.91 | 0.0268 | 0.0194 | 0.0073 | 0.0000 | 0.0000 |
| 45.91 to 47.50 | 0.0091 | 0.0063 | 0.0028 | 0.0000 | 0.0000 |

#### Heat capacity and entropy

With x = hν/kT, a mode adds k·x²eˣ/(eˣ − 1)² to the heat capacity, k[x/(eˣ − 1) − ln(1 − e⁻ˣ)] to the entropy, and hν/2 + kT ln(1 − e⁻ˣ) to the free energy. These are averaged over the mesh, and given per atom. The mean square frequency is 395.44 THz², which corresponds to a Debye temperature of (h/k)·√(5⟨ν²⟩/3) = 1232 K.

| T (K) | Free energy (meV) | Energy (meV) | Entropy (k) | Cv (k) | Cv (J/(g K)) |
| --- | --- | --- | --- | --- | --- |
| 0 | 102.71 | 102.71 | 0.0000 | 0.0000 | 0.0000 |
| 30 | 102.70 | 102.74 | 0.0133 | 0.0399 | 0.0155 |
| 40 | 102.68 | 102.79 | 0.0308 | 0.0874 | 0.0341 |
| 50 | 102.65 | 102.89 | 0.0569 | 0.1516 | 0.0591 |
| 75 | 102.42 | 103.43 | 0.1555 | 0.3551 | 0.1385 |
| 100 | 101.95 | 104.43 | 0.2882 | 0.5783 | 0.2256 |
| 125 | 101.17 | 105.92 | 0.4407 | 0.7948 | 0.3101 |
| 150 | 100.04 | 107.85 | 0.6036 | 0.9955 | 0.3884 |
| 200 | 96.72 | 112.91 | 0.9391 | 1.3413 | 0.5232 |
| 250 | 91.96 | 119.31 | 1.2693 | 1.6180 | 0.6312 |
| 300 | 85.81 | 126.77 | 1.5846 | 1.8388 | 0.7173 |
| 350 | 78.33 | 135.09 | 1.8819 | 2.0162 | 0.7865 |
| 400 | 69.62 | 144.10 | 2.1608 | 2.1601 | 0.8426 |
| 450 | 59.74 | 153.67 | 2.4223 | 2.2776 | 0.8885 |
| 500 | 48.77 | 163.69 | 2.6674 | 2.3743 | 0.9262 |
| 600 | 23.82 | 184.83 | 3.1141 | 2.5212 | 0.9835 |
| 700 | −4.76 | 207.02 | 3.5110 | 2.6247 | 1.0239 |
| 800 | −36.58 | 229.98 | 3.8666 | 2.6994 | 1.0530 |
| 900 | −71.30 | 253.49 | 4.1878 | 2.7546 | 1.0746 |
| 1000 | −108.67 | 277.42 | 4.4803 | 2.7964 | 1.0909 |

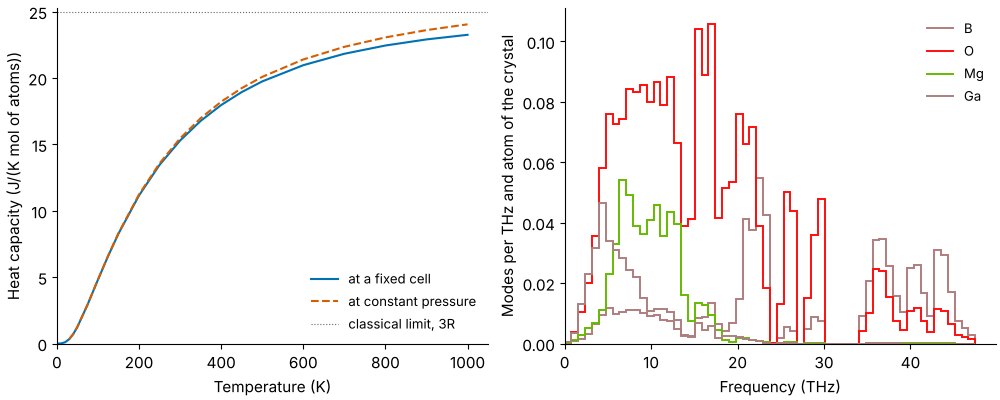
The lattice's heat capacity in S17 (left), and the density of the phonons from which it comes, divided among the elements by their shares of each mode's kinetic energy (right).

#### Stiffness

The cell was strained by ±0.6% in each of the six Voigt directions, with shears as engineering strains, and its atoms were relaxed each time. x, y and z are the Cartesian axes in which the conventional cell's unit vectors are a = (1.000, 0.000, 0.000), b = (0.113, 0.994, 0.000), c = (0.028, 0.083, 0.996). Stresses are in GPa, and positive in tension.

| Strain | xx | yy | zz | yz | xz | xy | Energy (meV/atom) | Largest shift (Å) |
| --- | --- | --- | --- | --- | --- | --- | --- | --- |
| +xx | 1.022 | 0.326 | 0.198 | −0.005 | 0.061 | 0.205 | 0.188 | 0.019 |
| −xx | −1.077 | −0.351 | −0.210 | 0.004 | −0.059 | −0.203 | 0.195 | 0.018 |
| +yy | 0.317 | 2.063 | 0.392 | −0.056 | 0.024 | 0.313 | 0.374 | 0.020 |
| −yy | −0.362 | −2.170 | −0.405 | 0.056 | −0.022 | −0.349 | 0.388 | 0.018 |
| +zz | 0.193 | 0.388 | 1.272 | −0.027 | 0.053 | 0.058 | 0.233 | 0.020 |
| −zz | −0.217 | −0.408 | −1.355 | 0.030 | −0.052 | −0.048 | 0.244 | 0.019 |
| +yz | −0.005 | −0.053 | −0.031 | 0.478 | 0.024 | −0.008 | 0.085 | 0.014 |
| −yz | 0.003 | 0.059 | 0.025 | −0.480 | −0.024 | 0.006 | 0.090 | 0.014 |
| +xz | 0.060 | 0.020 | 0.049 | 0.023 | 0.208 | −0.050 | 0.042 | 0.014 |
| −xz | −0.058 | −0.026 | −0.055 | −0.024 | −0.205 | 0.050 | 0.041 | 0.014 |
| +xy | 0.200 | 0.323 | 0.049 | −0.006 | −0.050 | 0.238 | 0.047 | 0.016 |
| −xy | −0.209 | −0.342 | −0.059 | 0.006 | 0.052 | −0.228 | 0.041 | 0.016 |

Each column of the stiffness is the difference between two such stresses over 0.012. So C₁₁ = (1.022 − (−1.077))/0.012 = 174.8 GPa. Making the matrix symmetric and giving it the relaxed structure's symmetry changes no entry by more than 0.2 GPa.

| C (GPa) | xx | yy | zz | yz | xz | xy |
| --- | --- | --- | --- | --- | --- | --- |
| xx | 174.8 | 56.5 | 34.0 | −0.7 | 9.9 | 34.1 |
| yy | 56.5 | 352.7 | 66.4 | −9.3 | 3.8 | 55.3 |
| zz | 34.0 | 66.4 | 218.9 | −4.7 | 8.7 | 8.9 |
| yz | −0.7 | −9.3 | −4.7 | 79.8 | 3.9 | −1.1 |
| xz | 9.9 | 3.8 | 8.7 | 3.9 | 34.4 | −8.4 |
| xy | 34.1 | 55.3 | 8.9 | −1.1 | −8.4 | 38.8 |

Its least eigenvalue is 18.2 GPa, so it resists every strain. Its inverse is the compliance S, and one over the sum of S's upper left nine entries is the static bulk modulus under even pressure, 74.7 GPa.

#### Grüneisen parameters

The force constants were calculated again in each of the twelve strained cells. A mode with eigenvector e and angular frequency ω then has γᵢ = −⟨e|∂D/∂εᵢ|e⟩/(2ω²) = −∂ln ω/∂εᵢ, where D is the dynamical matrix, and its volume parameter is the mean of γ along x, y and z. The optical modes at Γ are these. Modes within 0.005 THz share their mean. No separate long-range electric term is added to the phonons, so the splitting of longitudinal from transverse optical modes is missing at Γ and rough near it.

| Mode | THz | Mostly | γ xx | γ yy | γ zz | γ volume |
| --- | --- | --- | --- | --- | --- | --- |
| 4 | 1.14 | O 43% | −0.81 | 1.20 | 0.14 | 0.18 |
| 5 | 1.17 | O 40% | 0.09 | 1.79 | 1.02 | 0.97 |
| 6 | 1.66 | O 41% | 0.46 | −1.12 | 0.85 | 0.07 |
| 7 | 1.66 | O 41% | 0.46 | −1.12 | 0.85 | 0.07 |
| 8 | 2.20 | O 52% | −0.44 | 1.66 | 0.82 | 0.68 |
| 9 | 2.46 | O 53% | −0.47 | 0.52 | 1.23 | 0.43 |
| 10 | 2.62 | O 50% | 5.44 | 5.72 | 1.89 | 4.35 |
| 11 | 2.79 | Ga 43% | 0.76 | 0.25 | 4.72 | 1.91 |
| 12 | 2.81 | O 48% | 0.48 | 0.20 | 3.71 | 1.46 |
| 13 | 3.02 | O 60% | −0.54 | −1.03 | 1.52 | −0.02 |
| 14 | 3.49 | Ga 50% | 0.81 | 1.60 | 1.16 | 1.19 |
| 15 | 3.65 | O 55% | −0.12 | −0.78 | 1.80 | 0.30 |
| 16 | 3.66 | O 66% | 0.45 | −0.76 | 2.58 | 0.76 |
| 17 | 3.75 | O 59% | −0.44 | −1.29 | 1.50 | −0.08 |
| 18 | 3.97 | O 78% | −0.86 | −2.18 | 1.37 | −0.56 |
| 19 | 4.08 | O 71% | −0.40 | −1.47 | 1.01 | −0.29 |
| 20 | 4.13 | O 54% | 0.41 | 0.42 | 0.31 | 0.38 |
| 21 | 4.38 | O 50% | 0.04 | 0.80 | 0.99 | 0.61 |
| 22 | 4.59 | O 68% | −0.31 | −1.91 | 0.96 | −0.42 |
| 23 | 4.69 | Ga 42% | 1.06 | 0.05 | 0.91 | 0.67 |
| 24 | 4.71 | O 42% | 1.28 | 0.73 | 1.29 | 1.10 |
| 25 | 4.75 | O 52% | 1.50 | 1.07 | 2.17 | 1.58 |
| 26 | 4.77 | Mg 45% | 2.44 | 5.13 | 1.03 | 2.86 |
| 27 | 4.84 | Ga 50% | 0.19 | 0.02 | 1.47 | 0.56 |
| 28 | 4.94 | Ga 43% | 0.72 | 0.59 | 1.62 | 0.97 |
| 29 | 5.09 | Mg 42% | 1.57 | 3.28 | 1.29 | 2.05 |
| 30 | 5.13 | O 47% | 1.53 | 3.13 | 1.31 | 1.99 |
| 31 | 5.34 | O 49% | 1.41 | 0.82 | 0.80 | 1.01 |
| 32 | 5.36 | O 45% | 2.02 | 1.78 | 1.13 | 1.64 |
| 33 | 5.55 | O 39% | 0.95 | 0.78 | 0.94 | 0.89 |
| 34 | 5.63 | O 57% | 1.29 | 2.03 | 1.16 | 1.49 |
| 35 | 5.64 | O 35% | 0.40 | 0.68 | 0.81 | 0.63 |
| 36 | 5.70 | O 58% | 1.07 | 1.19 | 1.15 | 1.14 |
| 37 | 5.84 | O 58% | 1.28 | 1.55 | 1.10 | 1.31 |
| 38 | 5.89 | O 49% | 0.11 | 0.91 | 0.38 | 0.47 |
| 39 | 6.03 | O 59% | 2.68 | 4.27 | 0.74 | 2.56 |
| 40 | 6.13 | O 65% | 2.59 | 4.07 | 1.45 | 2.71 |
| 41 | 6.19 | O 54% | 1.31 | 1.96 | 1.26 | 1.51 |
| 42 | 6.37 | O 61% | 2.11 | 3.31 | 1.38 | 2.26 |
| 43 | 6.43 | O 64% | 1.59 | 2.55 | 2.27 | 2.14 |
| 44 | 6.65 | Mg 41% | 0.24 | 1.37 | 0.13 | 0.58 |
| 45 | 6.65 | Mg 42% | 0.24 | 1.37 | 0.13 | 0.58 |
| 46 | 6.92 | O 56% | 1.35 | 1.66 | 1.04 | 1.35 |
| 47 | 7.13 | O 66% | 0.98 | 2.70 | 0.81 | 1.50 |
| 48 | 7.23 | O 57% | 1.04 | 1.58 | 0.80 | 1.14 |
| 49 | 7.27 | O 79% | 1.44 | 2.96 | 1.19 | 1.86 |
| 50 | 7.31 | O 64% | 1.01 | 1.34 | 1.81 | 1.39 |
| 51 | 7.44 | O 67% | 0.82 | 1.95 | 0.67 | 1.14 |
| 52 | 7.62 | O 70% | 1.08 | 1.78 | 1.37 | 1.41 |
| 53 | 7.73 | Ga 44% | 0.58 | 0.62 | 0.73 | 0.64 |
| 54 | 7.80 | Ga 46% | 0.52 | 0.90 | 0.27 | 0.56 |
| 55 | 8.00 | Ga 40% | 0.54 | 1.18 | 0.89 | 0.87 |
| 56 | 8.15 | O 43% | 0.88 | 0.85 | 2.23 | 1.32 |
| 57 | 8.55 | O 55% | 0.67 | 0.90 | 1.41 | 0.99 |
| 58 | 8.59 | O 51% | 1.65 | 1.08 | 2.41 | 1.71 |
| 59 | 8.69 | O 56% | 1.27 | 1.01 | 1.69 | 1.33 |
| 60 | 8.77 | O 59% | 0.79 | 0.77 | 1.70 | 1.09 |
| 61 | 8.85 | O 84% | 1.25 | 0.98 | 0.43 | 0.89 |
| 62 | 8.86 | O 76% | 1.28 | 0.83 | 0.91 | 1.00 |
| 63 | 9.22 | O 45% | 1.32 | 2.12 | 2.60 | 2.01 |
| 64 | 9.25 | O 75% | 0.89 | 0.67 | 1.02 | 0.86 |
| 65 | 9.39 | O 45% | 1.33 | 0.91 | 1.82 | 1.35 |
| 66 | 9.45 | O 52% | 1.23 | 1.30 | 2.94 | 1.82 |
| 67 | 9.59 | O 62% | 0.91 | 1.03 | 1.71 | 1.22 |
| 68 | 9.67 | O 52% | 1.30 | 1.85 | 2.90 | 2.02 |
| 69 | 9.97 | O 58% | 1.08 | 1.03 | 1.47 | 1.19 |
| 70 | 10.03 | O 74% | 1.37 | 1.12 | 0.82 | 1.10 |
| 71 | 10.30 | O 50% | 1.66 | 2.75 | 0.84 | 1.75 |
| 72 | 10.32 | O 52% | 1.28 | 1.41 | 0.69 | 1.13 |
| 73 | 10.39 | O 49% | 1.07 | 1.05 | 1.18 | 1.10 |
| 74 | 10.72 | O 50% | 1.14 | 1.49 | 1.73 | 1.46 |
| 75 | 10.77 | Mg 49% | 1.75 | 3.06 | 0.70 | 1.83 |
| 76 | 10.93 | O 57% | 1.29 | 2.42 | 1.09 | 1.60 |
| 77 | 11.01 | Mg 50% | 1.33 | 2.21 | 0.74 | 1.43 |
| 78 | 11.26 | Mg 46% | 1.32 | 2.09 | 1.27 | 1.56 |
| 79 | 11.30 | Mg 45% | 1.20 | 1.72 | 1.67 | 1.53 |
| 80 | 11.53 | O 71% | 0.90 | 1.53 | 1.20 | 1.21 |
| 81 | 11.56 | O 52% | 0.98 | 1.22 | 1.49 | 1.23 |
| 82 | 11.64 | Mg 47% | 1.44 | 1.73 | 0.88 | 1.35 |
| 83 | 11.77 | O 67% | 0.93 | 1.77 | 1.24 | 1.31 |
| 84 | 11.84 | O 56% | 0.75 | 0.90 | 1.80 | 1.15 |
| 85 | 11.89 | O 58% | 1.13 | 1.51 | 1.02 | 1.22 |
| 86 | 12.13 | O 48% | 1.27 | 1.61 | 1.32 | 1.40 |
| 87 | 12.26 | O 49% | 1.57 | 2.00 | 0.93 | 1.50 |
| 88 | 12.28 | O 65% | 0.63 | 1.40 | 1.70 | 1.24 |
| 89 | 12.41 | O 49% | 0.77 | 1.31 | 1.91 | 1.33 |
| 90 | 12.49 | O 56% | 0.59 | 1.73 | 0.87 | 1.06 |
| 91 | 12.57 | O 56% | 1.00 | 1.72 | 1.27 | 1.33 |
| 92 | 12.60 | O 49% | 0.80 | 1.38 | 1.09 | 1.09 |
| 93 | 12.74 | O 59% | 0.55 | 0.82 | 1.92 | 1.10 |
| 94 | 13.34 | O 52% | 1.02 | 1.12 | 0.86 | 1.00 |
| 95 | 13.54 | O 48% | 1.03 | 0.97 | 0.78 | 0.92 |
| 96 | 13.70 | O 65% | 0.52 | 1.00 | 1.76 | 1.09 |
| 97 | 13.80 | O 81% | 0.62 | 0.71 | 0.95 | 0.76 |
| 98 | 13.99 | O 66% | 0.41 | 0.70 | 1.81 | 0.97 |
| 99 | 14.10 | O 86% | 0.33 | 0.83 | 0.15 | 0.44 |
| 100 | 14.37 | O 78% | 0.45 | 1.57 | 1.00 | 1.01 |
| 101 | 14.46 | O 86% | 0.47 | 1.72 | 1.64 | 1.28 |
| 102 | 14.68 | O 56% | 0.47 | 0.89 | 1.37 | 0.91 |
| 103 | 15.01 | O 57% | 0.08 | 1.13 | 2.19 | 1.13 |
| 104 | 15.42 | O 83% | 1.07 | 0.82 | 0.87 | 0.92 |
| 105 | 15.51 | O 80% | 0.99 | 0.79 | 0.74 | 0.84 |
| 106 | 15.53 | O 70% | 1.09 | 0.93 | 0.90 | 0.97 |
| 107 | 15.65 | O 72% | −0.01 | 1.43 | 0.67 | 0.70 |
| 108 | 15.91 | O 89% | 0.19 | 0.72 | 0.22 | 0.38 |
| 109 | 15.96 | O 81% | 0.72 | 1.54 | 0.54 | 0.93 |
| 110 | 16.00 | O 79% | 0.58 | 1.58 | 0.35 | 0.84 |
| 111 | 16.20 | O 64% | 0.78 | 1.83 | 0.38 | 0.99 |
| 112 | 16.29 | O 68% | 0.80 | 1.56 | 0.50 | 0.95 |
| 113 | 16.47 | O 77% | 0.60 | 1.29 | 0.52 | 0.81 |
| 114 | 17.01 | O 88% | 0.26 | 0.84 | 0.38 | 0.49 |
| 115 | 17.20 | O 83% | 1.10 | 0.81 | 0.90 | 0.94 |
| 116 | 17.26 | O 81% | 0.73 | 0.92 | 0.54 | 0.73 |
| 117 | 17.31 | O 82% | 0.78 | 1.03 | 0.69 | 0.83 |
| 118 | 17.40 | O 78% | 0.38 | 1.14 | 0.30 | 0.61 |
| 119 | 17.59 | O 77% | 0.28 | 0.93 | 0.25 | 0.49 |
| 120 | 17.65 | O 76% | 0.35 | 0.90 | 0.23 | 0.49 |
| 121 | 17.74 | O 75% | 0.43 | 0.89 | 0.31 | 0.54 |
| 122 | 18.01 | O 74% | 0.92 | 1.20 | 0.86 | 0.99 |
| 123 | 18.48 | O 73% | 0.98 | 1.02 | 0.91 | 0.97 |
| 124 | 18.52 | O 82% | 1.03 | 0.97 | 0.69 | 0.90 |
| 125 | 18.55 | O 93% | 0.75 | 0.70 | 1.14 | 0.86 |
| 126 | 18.64 | O 85% | 0.80 | 0.66 | 0.10 | 0.52 |
| 127 | 18.69 | O 82% | 0.89 | 0.73 | 0.48 | 0.70 |
| 128 | 18.91 | O 87% | 0.65 | 0.56 | −0.27 | 0.31 |
| 129 | 18.93 | O 86% | 0.65 | 0.58 | −0.15 | 0.36 |
| 130 | 19.86 | O 86% | 0.07 | 0.46 | 0.69 | 0.41 |
| 131 | 19.94 | O 84% | 0.17 | 0.29 | 0.51 | 0.32 |
| 132 | 19.97 | O 83% | 0.16 | 0.28 | 0.56 | 0.33 |
| 133 | 20.23 | O 82% | 0.20 | 0.27 | 0.49 | 0.32 |
| 134 | 20.25 | O 81% | 0.19 | 0.25 | 0.48 | 0.31 |
| 135 | 20.37 | B 54% | 0.04 | 0.29 | 0.03 | 0.12 |
| 136 | 20.55 | B 67% | −0.10 | 0.09 | −0.01 | −0.01 |
| 137 | 20.57 | B 71% | −0.17 | 0.16 | 0.10 | 0.03 |
| 138 | 20.57 | B 63% | −0.17 | 0.16 | 0.10 | 0.03 |
| 139 | 20.58 | B 62% | −0.21 | 0.13 | 0.13 | 0.02 |
| 140 | 20.62 | O 58% | −0.10 | 0.45 | 0.36 | 0.24 |
| 141 | 20.63 | B 69% | −0.25 | 0.00 | 0.03 | −0.07 |
| 142 | 21.06 | B 73% | −0.29 | 0.06 | −0.14 | −0.12 |
| 143 | 21.07 | B 74% | −0.28 | 0.05 | −0.13 | −0.12 |
| 144 | 21.12 | B 76% | −0.44 | −0.13 | −0.12 | −0.23 |
| 145 | 21.14 | B 75% | −0.44 | −0.11 | −0.08 | −0.21 |
| 146 | 21.20 | B 70% | −0.34 | 0.11 | 0.00 | −0.08 |
| 147 | 21.21 | B 54% | −0.21 | 0.20 | 0.18 | 0.06 |
| 148 | 21.35 | O 55% | −0.03 | 0.23 | 0.12 | 0.11 |
| 149 | 21.43 | O 74% | −0.02 | 0.44 | 0.25 | 0.22 |
| 150 | 21.81 | O 90% | 0.00 | 0.57 | 0.30 | 0.29 |
| 151 | 21.85 | O 90% | 0.01 | 0.56 | 0.28 | 0.28 |
| 152 | 22.24 | O 90% | −0.02 | 0.57 | 0.17 | 0.24 |
| 153 | 22.30 | O 90% | 0.01 | 0.57 | 0.18 | 0.25 |
| 154 | 25.66 | O 85% | 0.28 | 0.77 | 0.52 | 0.52 |
| 155 | 25.77 | O 89% | 0.25 | 0.72 | 0.56 | 0.51 |
| 156 | 26.37 | O 89% | 0.01 | 0.53 | 0.34 | 0.29 |
| 157 | 26.41 | O 90% | 0.04 | 0.56 | 0.32 | 0.31 |
| 158 | 26.52 | O 91% | 0.06 | 0.58 | 0.41 | 0.35 |
| 159 | 26.54 | O 89% | 0.10 | 0.63 | 0.41 | 0.38 |
| 160 | 28.43 | O 76% | −0.01 | 0.43 | 0.79 | 0.40 |
| 161 | 28.78 | O 79% | −0.04 | 0.31 | 0.50 | 0.26 |
| 162 | 28.82 | O 79% | −0.03 | 0.29 | 0.51 | 0.26 |
| 163 | 29.58 | O 85% | 0.10 | 0.39 | 0.67 | 0.39 |
| 164 | 29.89 | O 89% | −0.03 | 0.30 | 0.40 | 0.22 |
| 165 | 29.96 | O 89% | −0.03 | 0.28 | 0.38 | 0.21 |
| 166 | 35.22 | B 70% | 0.03 | 0.72 | 0.19 | 0.31 |
| 167 | 35.99 | O 52% | 0.26 | 1.12 | 0.32 | 0.56 |
| 168 | 36.44 | B 54% | 0.14 | 0.87 | 0.28 | 0.43 |
| 169 | 36.44 | B 52% | 0.14 | 0.87 | 0.28 | 0.43 |
| 170 | 37.24 | B 55% | 0.16 | 0.83 | 0.30 | 0.43 |
| 171 | 37.44 | B 56% | 0.12 | 0.76 | 0.29 | 0.39 |
| 172 | 37.77 | B 59% | 0.12 | 0.87 | 0.40 | 0.46 |
| 173 | 38.55 | B 70% | 0.33 | 0.91 | 0.47 | 0.57 |
| 174 | 39.35 | B 71% | 0.36 | 0.86 | 0.45 | 0.56 |
| 175 | 39.82 | B 72% | 0.03 | 0.65 | 0.30 | 0.32 |
| 176 | 39.86 | B 72% | 0.07 | 0.70 | 0.32 | 0.36 |
| 177 | 40.13 | B 72% | 0.02 | 0.62 | 0.31 | 0.32 |
| 178 | 40.77 | B 70% | 0.25 | 0.91 | 0.50 | 0.55 |
| 179 | 41.31 | B 69% | 0.27 | 0.95 | 0.49 | 0.57 |
| 180 | 41.37 | B 68% | 0.30 | 0.95 | 0.48 | 0.58 |
| 181 | 41.43 | B 69% | 0.17 | 0.79 | 0.45 | 0.47 |
| 182 | 41.47 | B 70% | 0.19 | 0.78 | 0.50 | 0.49 |
| 183 | 41.68 | B 69% | 0.36 | 0.94 | 0.48 | 0.59 |
| 184 | 44.95 | B 73% | 0.42 | 0.91 | 0.46 | 0.60 |
| 185 | 45.18 | B 73% | 0.34 | 0.87 | 0.46 | 0.56 |
| 186 | 45.26 | B 73% | 0.40 | 0.88 | 0.44 | 0.57 |
| 187 | 45.30 | B 72% | 0.37 | 0.89 | 0.43 | 0.56 |
| 188 | 45.60 | B 73% | 0.36 | 0.85 | 0.37 | 0.53 |
| 189 | 45.88 | B 73% | 0.39 | 0.84 | 0.37 | 0.53 |

Over the whole mesh, with the branches numbered by frequency at each wave vector:

| Branch | Range (THz) | Mean γ | Its standard deviation | Heat capacity at 300 K (k) | Mostly |
| --- | --- | --- | --- | --- | --- |
| 1 | 0.50 to 2.54 | 4.02 | 1.42 | 0.991 | Ga 61% |
| 2 | 0.72 to 3.19 | 1.89 | 0.77 | 0.985 | Ga 54% |
| 3 | 0.95 to 3.94 | 1.16 | 0.60 | 0.980 | Ga 49% |
| 4 | 1.08 to 4.00 | 0.95 | 0.64 | 0.978 | Ga 48% |
| 5 | 1.42 to 4.32 | 0.55 | 0.81 | 0.975 | Ga 46% |
| 6 | 1.47 to 4.35 | 0.74 | 0.81 | 0.973 | Ga 47% |
| 7 | 1.99 to 4.99 | 1.27 | 0.66 | 0.969 | Ga 42% |
| 8 | 2.10 to 5.04 | 1.06 | 0.48 | 0.968 | Ga 43% |
| 9 | 2.19 to 5.28 | 0.89 | 0.44 | 0.964 | O 44% |
| 10 | 2.62 to 5.36 | 0.97 | 0.56 | 0.961 | O 51% |
| 11 | 2.69 to 5.42 | 0.93 | 0.52 | 0.959 | O 53% |
| 12 | 2.90 to 5.47 | 0.80 | 0.33 | 0.958 | O 55% |
| 13 | 3.14 to 5.55 | 0.77 | 0.27 | 0.956 | O 58% |
| 14 | 3.44 to 5.64 | 0.76 | 0.28 | 0.954 | O 57% |
| 15 | 3.57 to 5.69 | 0.70 | 0.27 | 0.952 | O 60% |
| 16 | 3.69 to 5.81 | 0.71 | 0.27 | 0.951 | O 59% |
| 17 | 3.74 to 5.86 | 0.65 | 0.31 | 0.949 | O 60% |
| 18 | 3.97 to 5.99 | 0.63 | 0.50 | 0.947 | O 58% |
| 19 | 4.12 to 6.13 | 0.81 | 0.49 | 0.945 | O 53% |
| 20 | 4.18 to 6.32 | 1.01 | 0.46 | 0.942 | O 49% |
| 21 | 4.30 to 6.40 | 0.97 | 0.38 | 0.940 | O 48% |
| 22 | 4.41 to 6.51 | 0.98 | 0.39 | 0.937 | O 45% |
| 23 | 4.44 to 6.63 | 1.03 | 0.38 | 0.935 | O 43% |
| 24 | 4.54 to 6.71 | 1.17 | 0.40 | 0.933 | O 43% |
| 25 | 4.61 to 6.78 | 1.24 | 0.38 | 0.930 | O 44% |
| 26 | 4.80 to 6.93 | 1.39 | 0.48 | 0.927 | O 46% |
| 27 | 4.88 to 6.99 | 1.37 | 0.44 | 0.925 | O 43% |
| 28 | 4.94 to 7.03 | 1.49 | 0.43 | 0.922 | O 43% |
| 29 | 5.07 to 7.10 | 1.57 | 0.43 | 0.920 | O 44% |
| 30 | 5.15 to 7.16 | 1.47 | 0.37 | 0.918 | O 44% |
| 31 | 5.32 to 7.22 | 1.32 | 0.32 | 0.916 | O 44% |
| 32 | 5.42 to 7.35 | 1.38 | 0.29 | 0.914 | O 45% |
| 33 | 5.53 to 7.43 | 1.45 | 0.36 | 0.912 | O 46% |
| 34 | 5.59 to 7.48 | 1.35 | 0.34 | 0.910 | O 47% |
| 35 | 5.68 to 7.54 | 1.23 | 0.30 | 0.907 | O 48% |
| 36 | 5.74 to 7.63 | 1.27 | 0.32 | 0.904 | O 49% |
| 37 | 5.84 to 7.68 | 1.25 | 0.36 | 0.902 | O 48% |
| 38 | 5.91 to 7.75 | 1.27 | 0.35 | 0.899 | O 48% |
| 39 | 6.08 to 7.85 | 1.29 | 0.37 | 0.897 | O 47% |
| 40 | 6.15 to 7.92 | 1.36 | 0.40 | 0.894 | O 49% |
| 41 | 6.26 to 8.03 | 1.31 | 0.37 | 0.891 | O 48% |
| 42 | 6.36 to 8.10 | 1.37 | 0.35 | 0.889 | O 48% |
| 43 | 6.41 to 8.18 | 1.44 | 0.34 | 0.886 | O 50% |
| 44 | 6.66 to 8.26 | 1.31 | 0.33 | 0.883 | O 50% |
| 45 | 6.73 to 8.40 | 1.28 | 0.33 | 0.881 | O 50% |
| 46 | 6.91 to 8.53 | 1.28 | 0.39 | 0.878 | O 52% |
| 47 | 6.99 to 8.59 | 1.28 | 0.38 | 0.876 | O 54% |
| 48 | 7.06 to 8.65 | 1.30 | 0.36 | 0.873 | O 54% |
| 49 | 7.10 to 8.72 | 1.28 | 0.31 | 0.871 | O 55% |
| 50 | 7.21 to 8.85 | 1.23 | 0.32 | 0.868 | O 57% |
| 51 | 7.35 to 8.95 | 1.23 | 0.21 | 0.865 | O 59% |
| 52 | 7.39 to 9.13 | 1.31 | 0.25 | 0.862 | O 60% |
| 53 | 7.48 to 9.14 | 1.26 | 0.26 | 0.860 | O 59% |
| 54 | 7.57 to 9.23 | 1.24 | 0.29 | 0.857 | O 58% |
| 55 | 7.63 to 9.41 | 1.28 | 0.23 | 0.854 | O 57% |
| 56 | 7.92 to 9.57 | 1.30 | 0.18 | 0.849 | O 54% |
| 57 | 8.25 to 9.64 | 1.27 | 0.17 | 0.845 | O 54% |
| 58 | 8.39 to 9.72 | 1.27 | 0.16 | 0.841 | O 53% |
| 59 | 8.66 to 9.78 | 1.27 | 0.21 | 0.838 | O 58% |
| 60 | 8.75 to 9.93 | 1.29 | 0.26 | 0.834 | O 59% |
| 61 | 8.85 to 10.04 | 1.30 | 0.19 | 0.831 | O 59% |
| 62 | 8.90 to 10.17 | 1.30 | 0.18 | 0.828 | O 58% |
| 63 | 9.02 to 10.27 | 1.36 | 0.23 | 0.824 | O 58% |
| 64 | 9.21 to 10.40 | 1.29 | 0.20 | 0.820 | O 59% |
| 65 | 9.34 to 10.52 | 1.27 | 0.21 | 0.816 | O 58% |
| 66 | 9.43 to 10.59 | 1.22 | 0.14 | 0.812 | O 57% |
| 67 | 9.59 to 10.65 | 1.17 | 0.18 | 0.808 | O 57% |
| 68 | 9.69 to 10.78 | 1.24 | 0.28 | 0.804 | O 56% |
| 69 | 9.94 to 10.88 | 1.20 | 0.20 | 0.801 | O 56% |
| 70 | 10.06 to 10.96 | 1.16 | 0.17 | 0.798 | O 59% |
| 71 | 10.17 to 11.07 | 1.11 | 0.17 | 0.794 | O 59% |
| 72 | 10.26 to 11.13 | 1.14 | 0.17 | 0.790 | O 57% |
| 73 | 10.37 to 11.33 | 1.13 | 0.16 | 0.786 | O 57% |
| 74 | 10.57 to 11.36 | 1.11 | 0.16 | 0.783 | O 56% |
| 75 | 10.63 to 11.48 | 1.18 | 0.20 | 0.780 | O 55% |
| 76 | 10.78 to 11.58 | 1.17 | 0.18 | 0.776 | O 55% |
| 77 | 10.87 to 11.81 | 1.16 | 0.17 | 0.772 | O 57% |
| 78 | 10.98 to 11.93 | 1.17 | 0.18 | 0.768 | O 55% |
| 79 | 11.14 to 12.02 | 1.19 | 0.20 | 0.763 | O 56% |
| 80 | 11.30 to 12.13 | 1.20 | 0.17 | 0.757 | O 62% |
| 81 | 11.34 to 12.16 | 1.21 | 0.16 | 0.755 | O 61% |
| 82 | 11.51 to 12.27 | 1.15 | 0.16 | 0.750 | O 62% |
| 83 | 11.59 to 12.34 | 1.15 | 0.17 | 0.746 | O 62% |
| 84 | 11.66 to 12.40 | 1.13 | 0.18 | 0.743 | O 62% |
| 85 | 11.80 to 12.49 | 1.15 | 0.19 | 0.739 | O 60% |
| 86 | 11.88 to 12.59 | 1.23 | 0.19 | 0.735 | O 59% |
| 87 | 11.97 to 12.67 | 1.27 | 0.15 | 0.731 | O 58% |
| 88 | 12.08 to 12.76 | 1.26 | 0.15 | 0.727 | O 56% |
| 89 | 12.18 to 12.80 | 1.23 | 0.14 | 0.724 | O 57% |
| 90 | 12.27 to 12.98 | 1.21 | 0.16 | 0.720 | O 55% |
| 91 | 12.38 to 13.04 | 1.16 | 0.15 | 0.716 | O 59% |
| 92 | 12.44 to 13.12 | 1.19 | 0.16 | 0.712 | O 56% |
| 93 | 12.51 to 13.25 | 1.19 | 0.14 | 0.707 | O 56% |
| 94 | 12.61 to 13.41 | 1.16 | 0.11 | 0.702 | O 54% |
| 95 | 12.76 to 13.50 | 1.19 | 0.13 | 0.697 | O 52% |
| 96 | 12.96 to 13.76 | 1.16 | 0.10 | 0.691 | O 54% |
| 97 | 13.05 to 13.85 | 1.20 | 0.14 | 0.687 | O 56% |
| 98 | 13.64 to 14.14 | 1.03 | 0.13 | 0.674 | O 70% |
| 99 | 13.85 to 14.48 | 0.94 | 0.09 | 0.664 | O 78% |
| 100 | 14.16 to 14.88 | 0.84 | 0.15 | 0.645 | O 78% |
| 101 | 14.46 to 15.07 | 0.88 | 0.15 | 0.638 | O 76% |
| 102 | 14.62 to 15.29 | 0.90 | 0.12 | 0.630 | O 80% |
| 103 | 14.99 to 15.31 | 0.86 | 0.10 | 0.627 | O 74% |
| 104 | 15.12 to 15.45 | 0.89 | 0.14 | 0.621 | O 78% |
| 105 | 15.32 to 15.54 | 0.92 | 0.13 | 0.616 | O 78% |
| 106 | 15.35 to 15.74 | 0.95 | 0.12 | 0.613 | O 78% |
| 107 | 15.46 to 16.18 | 0.85 | 0.15 | 0.606 | O 77% |
| 108 | 15.53 to 16.25 | 0.87 | 0.09 | 0.601 | O 79% |
| 109 | 15.56 to 16.32 | 0.86 | 0.09 | 0.599 | O 79% |
| 110 | 15.60 to 16.38 | 0.85 | 0.13 | 0.596 | O 78% |
| 111 | 16.03 to 16.67 | 0.99 | 0.19 | 0.587 | O 79% |
| 112 | 16.03 to 16.82 | 1.00 | 0.16 | 0.585 | O 78% |
| 113 | 16.16 to 16.82 | 0.82 | 0.10 | 0.578 | O 75% |
| 114 | 16.41 to 17.03 | 0.88 | 0.15 | 0.572 | O 78% |
| 115 | 16.51 to 17.16 | 0.86 | 0.18 | 0.569 | O 77% |
| 116 | 16.71 to 17.31 | 0.85 | 0.20 | 0.561 | O 80% |
| 117 | 16.73 to 17.39 | 0.89 | 0.17 | 0.558 | O 82% |
| 118 | 16.85 to 17.51 | 0.83 | 0.18 | 0.554 | O 79% |
| 119 | 16.95 to 17.69 | 0.95 | 0.19 | 0.550 | O 77% |
| 120 | 17.02 to 17.74 | 0.83 | 0.25 | 0.548 | O 77% |
| 121 | 17.19 to 17.90 | 0.59 | 0.21 | 0.543 | O 77% |
| 122 | 17.26 to 18.24 | 0.83 | 0.15 | 0.538 | O 75% |
| 123 | 17.29 to 18.43 | 0.84 | 0.11 | 0.535 | O 75% |
| 124 | 17.80 to 19.01 | 0.58 | 0.15 | 0.509 | O 85% |
| 125 | 18.61 to 19.09 | 0.56 | 0.12 | 0.494 | O 90% |
| 126 | 18.68 to 19.51 | 0.38 | 0.09 | 0.488 | O 85% |
| 127 | 18.73 to 19.52 | 0.43 | 0.16 | 0.487 | O 86% |
| 128 | 18.93 to 19.77 | 0.32 | 0.05 | 0.476 | O 84% |
| 129 | 18.98 to 19.83 | 0.31 | 0.04 | 0.474 | O 83% |
| 130 | 19.54 to 20.06 | 0.41 | 0.06 | 0.460 | O 86% |
| 131 | 19.87 to 20.43 | 0.38 | 0.08 | 0.448 | O 82% |
| 132 | 19.91 to 20.49 | 0.35 | 0.08 | 0.446 | O 83% |
| 133 | 20.09 to 20.58 | 0.37 | 0.09 | 0.442 | O 80% |
| 134 | 20.20 to 20.77 | 0.29 | 0.06 | 0.436 | O 80% |
| 135 | 20.38 to 20.89 | 0.30 | 0.09 | 0.433 | O 76% |
| 136 | 20.54 to 20.98 | 0.29 | 0.07 | 0.429 | O 75% |
| 137 | 20.58 to 21.05 | 0.26 | 0.13 | 0.426 | O 72% |
| 138 | 20.60 to 21.61 | 0.14 | 0.09 | 0.412 | O 63% |
| 139 | 20.61 to 21.63 | 0.13 | 0.09 | 0.411 | O 64% |
| 140 | 20.65 to 21.68 | 0.14 | 0.10 | 0.408 | O 63% |
| 141 | 20.67 to 21.71 | 0.14 | 0.10 | 0.408 | O 63% |
| 142 | 21.07 to 22.86 | 0.02 | 0.07 | 0.390 | B 62% |
| 143 | 21.08 to 22.87 | 0.01 | 0.07 | 0.389 | B 59% |
| 144 | 21.16 to 22.93 | 0.06 | 0.08 | 0.387 | B 60% |
| 145 | 21.18 to 22.98 | 0.07 | 0.08 | 0.385 | B 62% |
| 146 | 21.19 to 23.00 | 0.06 | 0.08 | 0.383 | B 60% |
| 147 | 21.28 to 23.04 | 0.10 | 0.06 | 0.381 | B 60% |
| 148 | 21.39 to 23.31 | 0.03 | 0.05 | 0.375 | B 61% |
| 149 | 21.43 to 23.37 | 0.07 | 0.10 | 0.372 | B 55% |
| 150 | 21.80 to 23.54 | 0.05 | 0.13 | 0.369 | B 53% |
| 151 | 21.83 to 23.58 | 0.07 | 0.11 | 0.366 | B 55% |
| 152 | 22.16 to 23.63 | 0.09 | 0.06 | 0.361 | B 52% |
| 153 | 22.19 to 23.93 | 0.08 | 0.07 | 0.357 | B 51% |
| 154 | 25.11 to 25.66 | 0.51 | 0.01 | 0.296 | O 86% |
| 155 | 25.20 to 25.76 | 0.51 | 0.01 | 0.291 | O 88% |
| 156 | 25.68 to 26.36 | 0.31 | 0.01 | 0.280 | O 90% |
| 157 | 25.69 to 26.41 | 0.32 | 0.01 | 0.280 | O 90% |
| 158 | 26.10 to 26.55 | 0.36 | 0.01 | 0.270 | O 90% |
| 159 | 26.11 to 26.59 | 0.36 | 0.01 | 0.270 | O 90% |
| 160 | 28.38 to 28.50 | 0.43 | 0.02 | 0.223 | O 76% |
| 161 | 28.64 to 29.10 | 0.23 | 0.02 | 0.215 | O 80% |
| 162 | 28.65 to 29.17 | 0.23 | 0.02 | 0.214 | O 80% |
| 163 | 29.17 to 29.79 | 0.34 | 0.04 | 0.203 | O 85% |
| 164 | 29.48 to 29.90 | 0.22 | 0.04 | 0.199 | O 87% |
| 165 | 29.52 to 29.97 | 0.21 | 0.03 | 0.198 | O 87% |
| 166 | 34.54 to 35.79 | 0.40 | 0.02 | 0.119 | B 69% |
| 167 | 34.87 to 36.09 | 0.41 | 0.06 | 0.111 | B 61% |
| 168 | 35.24 to 36.42 | 0.37 | 0.05 | 0.108 | B 61% |
| 169 | 35.29 to 36.55 | 0.38 | 0.05 | 0.106 | B 60% |
| 170 | 35.60 to 37.23 | 0.41 | 0.03 | 0.103 | B 59% |
| 171 | 35.68 to 37.45 | 0.44 | 0.03 | 0.100 | B 59% |
| 172 | 36.35 to 37.97 | 0.50 | 0.04 | 0.095 | B 61% |
| 173 | 36.57 to 38.52 | 0.47 | 0.07 | 0.091 | B 59% |
| 174 | 36.78 to 39.34 | 0.35 | 0.07 | 0.089 | B 64% |
| 175 | 36.83 to 39.79 | 0.38 | 0.06 | 0.087 | B 64% |
| 176 | 37.06 to 39.84 | 0.45 | 0.08 | 0.085 | B 66% |
| 177 | 37.06 to 39.91 | 0.40 | 0.10 | 0.084 | B 66% |
| 178 | 39.44 to 41.55 | 0.68 | 0.03 | 0.067 | B 70% |
| 179 | 39.47 to 41.67 | 0.66 | 0.04 | 0.066 | B 69% |
| 180 | 39.76 to 42.50 | 0.61 | 0.02 | 0.062 | B 68% |
| 181 | 39.76 to 43.03 | 0.61 | 0.02 | 0.060 | B 70% |
| 182 | 40.23 to 43.47 | 0.60 | 0.03 | 0.059 | B 69% |
| 183 | 40.36 to 43.83 | 0.57 | 0.03 | 0.056 | B 70% |
| 184 | 42.57 to 44.92 | 0.59 | 0.02 | 0.046 | B 74% |
| 185 | 42.86 to 45.08 | 0.58 | 0.02 | 0.045 | B 73% |
| 186 | 42.92 to 45.19 | 0.58 | 0.02 | 0.044 | B 73% |
| 187 | 42.95 to 46.74 | 0.60 | 0.02 | 0.042 | B 72% |
| 188 | 43.49 to 47.13 | 0.53 | 0.01 | 0.040 | B 72% |
| 189 | 43.50 to 47.49 | 0.53 | 0.01 | 0.040 | B 72% |

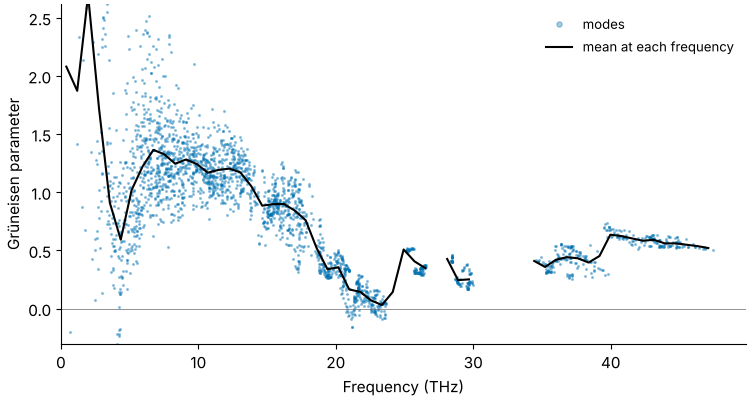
The volume Grüneisen parameters of 2,500 modes of S17 picked at random from the mesh, of which 23 lie outside the plot. A positive one softens as the crystal swells. Modes with a negative one hold 1.9% of the heat capacity at 300 K.

#### Expansion to first order

Warming at a fixed cell builds up a thermal pressure, positive in compression, whose slope with temperature is Σ c·γᵢ/V over the modes, where c is a mode's heat capacity. Letting the cell yield turns that into α = S·Σ c·γ/V. At 300 K, Cv = 1.8388 k per atom and V = 9.494 Å³ per atom, so Cv/V = 2.6740 MPa/K.

| Direction | γ, weighted by heat capacity | Thermal pressure's slope (MPa/K) | α (10⁻⁶/K) |
| --- | --- | --- | --- |
| xx | 1.158 | 3.097 | 19.83 |
| yy | 1.011 | 2.703 | 7.68 |
| zz | 0.907 | 2.426 | 7.26 |
| yz | 0.042 | 0.112 | 3.00 |
| xz | 0.074 | 0.198 | −9.83 |
| xy | 0.060 | 0.159 | −27.93 |

The first three add up to a volume coefficient of 34.8×10⁻⁶/K, and the shears are engineering strains. The tensor's principal values are −1.7, 6.4, 30.1×10⁻⁶/K. Zero-point motion alone swells the static cell by 1.00% in volume. The heat capacity at constant pressure adds T·V·α·C·α, which is 0.0193 k per atom at 300 K.

| T (K) | γ = αBV/Cv | α along a (10⁻⁶/K) | along b | along c | α volume | Volume over the static one (%) | Cp (J/(K mol of atoms)) |
| --- | --- | --- | --- | --- | --- | --- | --- |
| 30 | 2.815 | 1.50 | 0.13 | 0.10 | 2.18 | 1.006 | 0.331 |
| 40 | 2.217 | 2.62 | 0.19 | 0.25 | 3.77 | 1.009 | 0.727 |
| 50 | 1.893 | 3.86 | 0.30 | 0.47 | 5.58 | 1.014 | 1.261 |
| 75 | 1.552 | 7.17 | 0.75 | 1.22 | 10.73 | 1.034 | 2.957 |
| 100 | 1.407 | 10.21 | 1.35 | 2.17 | 15.83 | 1.068 | 4.819 |
| 125 | 1.311 | 12.71 | 1.96 | 3.15 | 20.28 | 1.113 | 6.632 |
| 150 | 1.235 | 14.66 | 2.53 | 4.04 | 23.93 | 1.168 | 8.316 |
| 200 | 1.118 | 17.31 | 3.46 | 5.45 | 29.18 | 1.302 | 11.228 |
| 250 | 1.034 | 18.88 | 4.16 | 6.46 | 32.54 | 1.457 | 13.570 |
| 300 | 0.972 | 19.84 | 4.69 | 7.18 | 34.77 | 1.626 | 15.449 |
| 350 | 0.926 | 20.44 | 5.11 | 7.72 | 36.32 | 1.804 | 16.969 |
| 400 | 0.891 | 20.84 | 5.45 | 8.14 | 37.45 | 1.988 | 18.210 |
| 450 | 0.864 | 21.12 | 5.73 | 8.46 | 38.31 | 2.178 | 19.233 |
| 500 | 0.844 | 21.32 | 5.96 | 8.72 | 38.97 | 2.371 | 20.082 |
| 600 | 0.814 | 21.58 | 6.32 | 9.10 | 39.93 | 2.766 | 21.395 |
| 700 | 0.795 | 21.73 | 6.57 | 9.36 | 40.58 | 3.169 | 22.345 |
| 800 | 0.781 | 21.84 | 6.76 | 9.55 | 41.03 | 3.577 | 23.055 |
| 900 | 0.772 | 21.90 | 6.90 | 9.68 | 41.36 | 3.989 | 23.603 |
| 1000 | 0.765 | 21.95 | 7.00 | 9.78 | 41.60 | 4.404 | 24.039 |

Under 30 K the mesh is too coarse for the few modes that count.

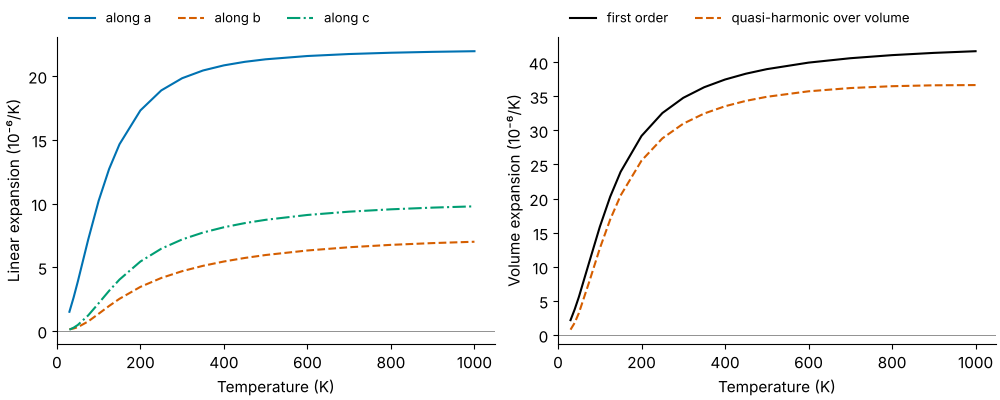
The coefficients of thermal expansion of S17, along the conventional cell's axes to first order (left) and of its volume (right). The quasi-harmonic curve ends where its least free energy leaves the volumes in the fit, or at 1,000 K.

#### The quasi-harmonic approximation over volume

At each of these volumes the cell's shape and the atoms were relaxed in the static potential, and the phonons were calculated again. Energies are in meV per atom, the static one being measured from the static minimum.

| Change (%) | Volume (Å³/atom) | Static energy | Static pressure (GPa) | Lowest mode (THz) | Mean (THz) | Phonons' free energy at 0 K | 300 K | 600 K | 900 K | In the fit |
| --- | --- | --- | --- | --- | --- | --- | --- | --- | --- | --- |
| −3.5 | 9.162 | 3.00 | 3.039 | 0.54 | 16.822 | 104.36 | 88.38 | 28.14 | −65.09 | yes |
| −2.0 | 9.304 | 0.95 | 1.620 | 0.54 | 16.703 | 103.62 | 87.25 | 26.25 | −67.80 | yes |
| −1.0 | 9.399 | 0.23 | 0.793 | 0.51 | 16.629 | 103.16 | 86.52 | 25.02 | −69.57 | yes |
| 0.0 | 9.494 | 0.00 | 0.000 | 0.50 | 16.557 | 102.71 | 85.81 | 23.81 | −71.30 | yes |
| 1.0 | 9.589 | 0.21 | −0.716 | 0.48 | 16.488 | 102.28 | 85.13 | 22.68 | −72.94 | yes |
| 2.0 | 9.684 | 0.84 | −1.402 | 0.47 | 16.422 | 101.87 | 84.54 | 21.69 | −74.36 | yes |
| 3.5 | 9.827 | 2.54 | −2.432 | 0.47 | 16.317 | 101.22 | 83.55 | 20.04 | −76.73 | yes |
| 5.0 | 9.969 | 5.16 | −3.447 | 0.46 | 16.210 | 100.56 | 82.53 | 18.32 | −79.20 | yes |
| 7.0 | 10.159 | 10.03 | −4.749 | 0.11i | 16.060 | 99.63 | 80.90 | 15.50 | −83.27 | no |
| 9.5 | 10.396 | 17.43 | −5.405 | 0.27 | 15.984 | 99.16 | 79.93 | 13.71 | −85.93 | no |

Modes that are imaginary or under 0.1 THz are left out of the sums, and take their entropy with them. So the fit uses the longest run of volumes round the static one in which a real lowest mode keeps a third of its frequency, the share that is left out changes by under 0.05%, the cell relaxed, and the results lie on smooth curves.

The static energy is fitted by a third-order Birch–Murnaghan curve, which gives the calculated pressures within 0.09 GPa, and the phonons' free energy by a parabola, which misses it at 300 K by at most 0.054 meV per atom. Their sum F is least at the equilibrium volume. There B = V·∂²F/∂V², α = (∂s/∂V)/B with s the entropy, and Cp = Cv + T·V·B·α².

| T (K) | Volume (Å³/atom) | B (GPa) | α volume (10⁻⁶/K) | The same to first order | Cp (J/(K mol of atoms)) |
| --- | --- | --- | --- | --- | --- |
| 0 | 9.5919 | 74.8 | 0.0 | 0.0 | 0.000 |
| 50 | 9.5923 | 74.9 | 3.2 | 5.6 | 1.293 |
| 75 | 9.5937 | 74.9 | 7.8 | 10.7 | 3.019 |
| 100 | 9.5961 | 75.0 | 12.7 | 15.8 | 4.899 |
| 125 | 9.5997 | 75.0 | 16.9 | 20.3 | 6.717 |
| 150 | 9.6042 | 75.0 | 20.5 | 23.9 | 8.399 |
| 200 | 9.6153 | 74.9 | 25.6 | 29.2 | 11.298 |
| 250 | 9.6284 | 74.8 | 28.8 | 32.5 | 13.623 |
| 300 | 9.6429 | 74.6 | 31.0 | 34.8 | 15.486 |
| 350 | 9.6582 | 74.5 | 32.5 | 36.3 | 16.991 |
| 400 | 9.6742 | 74.3 | 33.5 | 37.5 | 18.217 |
| 450 | 9.6907 | 74.2 | 34.3 | 38.3 | 19.226 |
| 500 | 9.7075 | 74.0 | 34.9 | 39.0 | 20.061 |
| 600 | 9.7418 | 73.7 | 35.7 | 39.9 | 21.345 |
| 700 | 9.7769 | 73.3 | 36.2 | 40.6 | 22.266 |
| 800 | 9.8126 | 73.0 | 36.5 | 41.0 | 22.946 |
| 900 | 9.8485 | 72.7 | 36.6 | 41.4 | 23.463 |
| 1000 | 9.8846 | 72.5 | 36.6 | 41.6 | 23.866 |

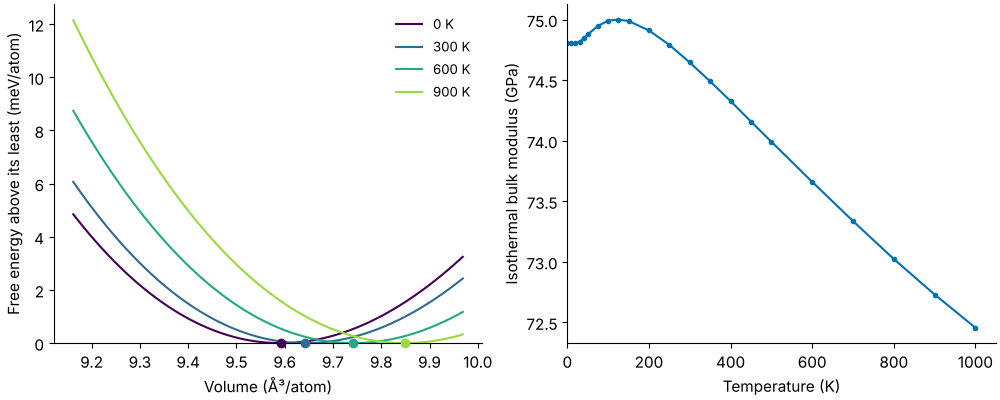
The fitted quasi-harmonic free energy of S17 against volume, each curve measured from its own lowest value, with a dot on each minimum that lies inside the range (left). The bulk modulus is the curvature at the minimum (right).

#### Error bars

The first-order calculation was repeated with a supercell of 1449 atoms, a mesh of 12×6×2 and strains of ±1.0%. Its lowest mode is 0.73 THz. At 300 K the two runs give the following.

| Run | α along a (10⁻⁶/K) | along b | along c | α volume | γ = αBV/Cv | Static B (GPa) | Cp (J/(K mol of atoms)) | Entropy (J/(K mol of atoms)) |
| --- | --- | --- | --- | --- | --- | --- | --- | --- |
| Main | 19.84 | 4.69 | 7.18 | 34.77 | 0.97 | 74.74 | 15.45 | 13.18 |
| Repeated | 18.59 | 4.48 | 7.06 | 32.54 | 0.91 | 75.07 | 15.43 | 13.17 |

The fit over volume was repeated without an outer volume.

| Fit | B (GPa) | α volume (10⁻⁶/K) |
| --- | --- | --- |
| All volumes | 74.65 | 30.98 |
| Without the smallest | 73.57 | 31.36 |
| Without the largest | 74.46 | 30.13 |

| Value | Source | Arithmetic | Change |
| --- | --- | --- | --- |
| Volume expansion, first order (10⁻⁶/K) | supercell, mesh and strain | 32.54 − 34.77 | −2.23 |
| Volume expansion, first order (10⁻⁶/K) | the two theories | 30.98 − 34.77 | −3.79 |
| Volume expansion, quasi-harmonic over volume (10⁻⁶/K) | the two theories | 34.77 − 30.98 | 3.79 |
| Volume expansion, quasi-harmonic over volume (10⁻⁶/K) | the fit's range | 30.13 − 30.98 | −0.85 |
| Grüneisen parameter, αBV/Cv | supercell, mesh and strain | 0.91 − 0.97 | −0.06 |
| Grüneisen parameter, αBV/Cv | the two theories | −3.79 × 0.0279, which is BV/Cv in 10⁶ K | −0.11 |
| Cp (J/(K mol of atoms)) | supercell, mesh and strain | 15.43 − 15.45 | −0.02 |
| Cp (J/(K mol of atoms)) | the expansion's bar | 2 × 4.40/38.22 × 0.16, which is Cp − Cv; 38.22 is the sum of the principal expansions without their signs | 0.04 |
| Vibrational entropy (J/(K mol of atoms)) | supercell, mesh and strain | 13.17 − 13.18 | −0.01 |
| Static bulk modulus (GPa) | supercell, mesh and strain | 75.07 − 74.74 | 0.33 |
| Bulk modulus, quasi-harmonic over volume (GPa) | the fit's range | 73.57 − 74.65 | −1.08 |

A value's bar is the root of the sum of the squares of its changes, and at least one in the last place that is printed.

### The polymorph's values

| At 300 K | Value | Error bar | The bar covers |
| --- | --- | --- | --- |
| Volume expansion, first order (10⁻⁶/K) | 34.8 | ±4.4 | supercell, mesh and strain; the two theories |
| Volume expansion, quasi-harmonic over volume (10⁻⁶/K) | 31.0 | ±3.9 | the two theories; the fit's range |
| Grüneisen parameter, αBV/Cv | 0.97 | ±0.13 | supercell, mesh and strain; the two theories |
| Cp (J/(K mol of atoms)) | 15.45 | ±0.04 | supercell, mesh and strain; the expansion's bar |
| Vibrational entropy (J/(K mol of atoms)) | 13.18 | ±0.01 | supercell, mesh and strain |
| Static bulk modulus (GPa) | 74.7 | ±0.3 | supercell, mesh and strain |
| Bulk modulus, quasi-harmonic over volume (GPa) | 74.6 | ±1.1 | the fit's range |
| Cp (J/(g K)) | 0.725 | ±0.002 | supercell, mesh and strain; the expansion's bar |
| Debye temperature of the hot limit, from the mean square frequency (K) | 1232 | not calculated | nothing |

The linear expansion of S17 at 300 K, to first order and in 10⁻⁶/K, is:

| Run | Along a | Along b | Along c | Least principal value | Middle | Greatest |
| --- | --- | --- | --- | --- | --- | --- |
| Main | 19.8 | 4.7 | 7.2 | −1.7 | 6.4 | 30.1 |
| Repeated with other settings | 18.6 | 4.5 | 7.1 | −0.1 | 6.3 | 26.3 |

As a test, six supercells were drawn from the harmonic phonons' own distribution of displacements, with zero-point motion. This is the rms force that the harmonic constants miss in them, as a share of the whole, at the first of 100, 300 and 600 K where it passes 40%. The test's supercell is smaller than the phonons', and has harmonic constants of its own. A large share need not shift an element's mean frequency much.

| T (K) | All atoms of S17 | B | O | Mg | Ga |
| --- | --- | --- | --- | --- | --- |
| 600 | 76% | 24% | 76% | 33% | 94% |

No bar covers anharmonicity beyond the quasi-harmonic level or the functional's error. In S17 76% of the rms force at 600 K isn't harmonic, so its values at that temperature and above are rough. No separate long-range electric term is added to the phonons, so the splitting of longitudinal from transverse optical modes is missing at Γ and rough near it. Values above room temperature assume that the phase survives.

The route over volume fits a parabola to the phonons' free energy and entropy. On the same volumes, other polynomials give:

| T (K) | Fit | Volume expansion (10⁻⁶/K) | Bulk modulus (GPa) |
| --- | --- | --- | --- |
| 900 | Parabola, as above | 36.6 | 72.7 |
| 900 | Cubic | 47.1 | 58.7 |
| 900 | Quartic | 72.7 | 38.4 |

So these quasi-harmonic values hang on the fit's order, which no bar covers. The higher orders also follow the noise more, so they don't replace the parabola's.

## Thermal conductivity of the lattice of polymorph S17

The phonons here are calculated in the learned interatomic potential that was used for the structure search.

Phonons carry heat in two ways. Each mode travels as a particle until it is scattered, which gives κ = Σ c·v·v·τ/V from its heat capacity c, group velocity v and lifetime τ. Where branches lie closer together than their widths, heat also passes between them like a wave. That second part, the coherence, comes from the terms of the Green–Kubo formula that join two different branches at one wave vector, each weighted by a Lorentzian of their difference in frequency with the sum of their widths. It is negligible in simple crystals, but its share grows with temperature, and it can dominate in large or soft cells. Both need the modes' widths, and so the cubic part of the energy.

### Polymorph S17

The structure (63 atoms in the primitive cell) is at rest in the potential, and its harmonic constants come from a supercell of 3465 atoms.

#### How anharmonic it is

Six supercells were drawn at each temperature from the harmonic phonons' own distribution of displacements, with zero-point motion and without modes under 0.3 THz. The measure is the rms of the force that the harmonic constants miss, over the rms of the whole force. The test's supercell is smaller than the phonons', and has harmonic constants of its own. Perturbation theory is taken here to be rough where that passes 0.4.

| T (K) | All atoms | B | O | Mg | Ga |
| --- | --- | --- | --- | --- | --- |
| 100 | 0.197 | 0.190 | 0.202 | 0.200 | 0.198 |
| 300 | 0.216 | 0.201 | 0.219 | 0.236 | 0.261 |
| 600 | 0.760 | 0.244 | 0.762 | 0.328 | 0.942 |

#### Third-order force constants

Each atom of the primitive cell was moved by ±0.03 Å along each axis, together with each atom within 4.50 Å of it, in a supercell of 441 atoms. That took 91,260 supercells. From the force F on a third atom, Φ = −[F(+,+) − F(+,−) − F(−,+) + F(−,−)]/(4h²), where h is the step. The constants were kept for the 49,221 ordered sets of three atoms, the first in the primitive cell, that all lie within that range of one another. They should not depend on the order of the three, and averaging over the orders changed them by 0.33%. They should also sum to zero over any one atom, since moving the whole crystal costs nothing. The cut-off breaks that rule slightly, and restoring it changed them by 0.58%.

#### Widths

A mode decays into two others, or merges with one, at a rate given by the golden rule, and its width is that rate over 2π. The sum runs over a mesh of 72 wave vectors, of which 37 are distinct, with tetrahedra for the conservation of energy. Natural isotopes add a width that doesn't depend on temperature. Widths here are full widths in THz, and a lifetime is τ = 1/(2π × width). These are the optical modes at Γ. The rule fails for a mode that is wider than its frequency, and overstates the isotopes' width in a flat branch. No separate long-range electric term is added to the phonons, so the splitting of longitudinal from transverse optical modes is missing at Γ and rough near it.

| Mode | THz | Width at 100 K | 300 K | 600 K | From isotopes | Lifetime at 300 K (ps) |
| --- | --- | --- | --- | --- | --- | --- |
| 4 | 1.14 | 0.0013 | 0.0069 | 0.0148 | 0.0000 | 23.2 |
| 5 | 1.17 | 0.0010 | 0.0053 | 0.0114 | 0.0000 | 30.2 |
| 6 | 1.66 | 0.0007 | 0.0041 | 0.0092 | 0.0000 | 38.6 |
| 7 | 1.66 | 0.0007 | 0.0041 | 0.0092 | 0.0000 | 38.9 |
| 8 | 2.20 | 0.0053 | 0.0257 | 0.0554 | 0.0000 | 6.19 |
| 9 | 2.46 | 0.0051 | 0.0261 | 0.0564 | 0.0001 | 6.09 |
| 10 | 2.62 | 0.0603 | 0.2421 | 0.5053 | 0.0001 | 0.657 |
| 11 | 2.79 | 0.0072 | 0.0398 | 0.0878 | 0.0001 | 3.99 |
| 12 | 2.81 | 0.0044 | 0.0282 | 0.0634 | 0.0001 | 5.62 |
| 13 | 3.02 | 0.0079 | 0.0418 | 0.0916 | 0.0001 | 3.79 |
| 14 | 3.49 | 0.0357 | 0.1436 | 0.3065 | 0.0003 | 1.11 |
| 15 | 3.65 | 0.0087 | 0.0475 | 0.1047 | 0.0002 | 3.34 |
| 16 | 3.66 | 0.0133 | 0.0637 | 0.1385 | 0.0002 | 2.49 |
| 17 | 3.75 | 0.0146 | 0.0692 | 0.1506 | 0.0003 | 2.29 |
| 18 | 3.97 | 0.0161 | 0.0742 | 0.1602 | 0.0002 | 2.14 |
| 19 | 4.08 | 0.0142 | 0.0655 | 0.1419 | 0.0003 | 2.42 |
| 20 | 4.13 | 0.0328 | 0.1160 | 0.2419 | 0.0004 | 1.37 |
| 21 | 4.38 | 0.0095 | 0.0514 | 0.1147 | 0.0004 | 3.07 |
| 22 | 4.59 | 0.0100 | 0.0581 | 0.1291 | 0.0004 | 2.72 |
| 23 | 4.69 | 0.0218 | 0.0941 | 0.2044 | 0.0008 | 1.68 |
| 24 | 4.71 | 0.0191 | 0.0914 | 0.2003 | 0.0008 | 1.73 |
| 25 | 4.75 | 0.0150 | 0.0844 | 0.1865 | 0.0006 | 1.87 |
| 26 | 4.77 | 0.0216 | 0.1345 | 0.2980 | 0.0006 | 1.18 |
| 27 | 4.84 | 0.0071 | 0.0448 | 0.1013 | 0.0009 | 3.48 |
| 28 | 4.94 | 0.0120 | 0.0676 | 0.1516 | 0.0009 | 2.32 |
| 29 | 5.09 | 0.0183 | 0.1084 | 0.2398 | 0.0014 | 1.45 |
| 30 | 5.13 | 0.0236 | 0.1232 | 0.2685 | 0.0012 | 1.28 |
| 31 | 5.34 | 0.0623 | 0.2255 | 0.4697 | 0.0009 | 0.703 |
| 32 | 5.36 | 0.0898 | 0.2924 | 0.6003 | 0.0013 | 0.542 |
| 33 | 5.55 | 0.0139 | 0.0698 | 0.1533 | 0.0018 | 2.22 |
| 34 | 5.63 | 0.0182 | 0.1017 | 0.2252 | 0.0014 | 1.54 |
| 35 | 5.64 | 0.0136 | 0.0687 | 0.1515 | 0.0020 | 2.25 |
| 36 | 5.70 | 0.0182 | 0.0959 | 0.2117 | 0.0009 | 1.65 |
| 37 | 5.84 | 0.0200 | 0.1037 | 0.2288 | 0.0013 | 1.51 |
| 38 | 5.89 | 0.0313 | 0.1293 | 0.2783 | 0.0011 | 1.22 |
| 39 | 6.03 | 0.0224 | 0.1297 | 0.2885 | 0.0013 | 1.22 |
| 40 | 6.13 | 0.0366 | 0.1644 | 0.3554 | 0.0012 | 0.961 |
| 41 | 6.19 | 0.0278 | 0.1276 | 0.2766 | 0.0015 | 1.23 |
| 42 | 6.37 | 0.0229 | 0.1260 | 0.2790 | 0.0013 | 1.25 |
| 43 | 6.43 | 0.0259 | 0.1220 | 0.2663 | 0.0013 | 1.29 |
| 44 | 6.65 | 0.0107 | 0.0591 | 0.1321 | 0.0026 | 2.58 |
| 45 | 6.65 | 0.0102 | 0.0555 | 0.1241 | 0.0028 | 2.73 |
| 46 | 6.92 | 0.0346 | 0.1470 | 0.3152 | 0.0035 | 1.06 |
| 47 | 7.13 | 0.0265 | 0.1260 | 0.2768 | 0.0024 | 1.24 |
| 48 | 7.23 | 0.0421 | 0.1589 | 0.3372 | 0.0035 | 0.980 |
| 49 | 7.27 | 0.0229 | 0.1190 | 0.2656 | 0.0014 | 1.32 |
| 50 | 7.31 | 0.0339 | 0.1347 | 0.2885 | 0.0031 | 1.15 |
| 51 | 7.44 | 0.0329 | 0.1370 | 0.2965 | 0.0024 | 1.14 |
| 52 | 7.62 | 0.0279 | 0.1231 | 0.2704 | 0.0026 | 1.27 |
| 53 | 7.73 | 0.0162 | 0.0675 | 0.1480 | 0.0026 | 2.27 |
| 54 | 7.80 | 0.0133 | 0.0539 | 0.1183 | 0.0025 | 2.82 |
| 55 | 8.00 | 0.0204 | 0.0837 | 0.1827 | 0.0030 | 1.84 |
| 56 | 8.15 | 0.0260 | 0.1009 | 0.2201 | 0.0038 | 1.52 |
| 57 | 8.55 | 0.0252 | 0.1042 | 0.2281 | 0.0037 | 1.48 |
| 58 | 8.59 | 0.0338 | 0.1362 | 0.2987 | 0.0123 | 1.07 |
| 59 | 8.69 | 0.0303 | 0.1377 | 0.3095 | 0.0031 | 1.13 |
| 60 | 8.77 | 0.0293 | 0.1158 | 0.2568 | 0.0019 | 1.35 |
| 61 | 8.85 | 0.0211 | 0.1168 | 0.2735 | 0.0021 | 1.34 |
| 62 | 8.86 | 0.0271 | 0.1270 | 0.2875 | 0.0031 | 1.22 |
| 63 | 9.22 | 0.0506 | 0.1797 | 0.3856 | 0.0119 | 0.831 |
| 64 | 9.25 | 0.0307 | 0.1090 | 0.2378 | 0.0012 | 1.44 |
| 65 | 9.39 | 0.0365 | 0.1314 | 0.2846 | 0.0060 | 1.16 |
| 66 | 9.45 | 0.0647 | 0.2229 | 0.4748 | 0.0064 | 0.694 |
| 67 | 9.59 | 0.0372 | 0.1297 | 0.2813 | 0.0029 | 1.20 |
| 68 | 9.67 | 0.0629 | 0.2099 | 0.4468 | 0.0045 | 0.742 |
| 69 | 9.97 | 0.0514 | 0.1657 | 0.3577 | 0.0029 | 0.944 |
| 70 | 10.03 | 0.0457 | 0.1561 | 0.3427 | 0.0029 | 1.00 |
| 71 | 10.30 | 0.0760 | 0.2189 | 0.4558 | 0.0096 | 0.697 |
| 72 | 10.32 | 0.0511 | 0.1534 | 0.3247 | 0.0080 | 0.987 |
| 73 | 10.39 | 0.0511 | 0.1541 | 0.3243 | 0.0085 | 0.979 |
| 74 | 10.72 | 0.0533 | 0.1609 | 0.3389 | 0.0054 | 0.957 |
| 75 | 10.77 | 0.0770 | 0.2123 | 0.4385 | 0.0133 | 0.706 |
| 76 | 10.93 | 0.0787 | 0.2271 | 0.4790 | 0.0129 | 0.663 |
| 77 | 11.01 | 0.0537 | 0.1561 | 0.3300 | 0.0177 | 0.916 |
| 78 | 11.26 | 0.0582 | 0.1620 | 0.3358 | 0.0067 | 0.943 |
| 79 | 11.30 | 0.0635 | 0.1869 | 0.3935 | 0.0096 | 0.810 |
| 80 | 11.53 | 0.0803 | 0.2073 | 0.4268 | 0.0036 | 0.755 |
| 81 | 11.56 | 0.0515 | 0.1584 | 0.3381 | 0.0062 | 0.967 |
| 82 | 11.64 | 0.0579 | 0.1681 | 0.3560 | 0.0113 | 0.887 |
| 83 | 11.77 | 0.0670 | 0.1758 | 0.3648 | 0.0087 | 0.863 |
| 84 | 11.84 | 0.0718 | 0.2050 | 0.4335 | 0.0068 | 0.751 |
| 85 | 11.89 | 0.0794 | 0.2160 | 0.4534 | 0.0065 | 0.715 |
| 86 | 12.13 | 0.0956 | 0.2513 | 0.5289 | 0.0149 | 0.598 |
| 87 | 12.26 | 0.0891 | 0.2185 | 0.4456 | 0.0149 | 0.682 |
| 88 | 12.28 | 0.0798 | 0.2005 | 0.4130 | 0.0092 | 0.759 |
| 89 | 12.41 | 0.0958 | 0.2361 | 0.4796 | 0.0118 | 0.642 |
| 90 | 12.49 | 0.1146 | 0.2913 | 0.6003 | 0.0095 | 0.529 |
| 91 | 12.57 | 0.1145 | 0.2852 | 0.5980 | 0.0162 | 0.528 |
| 92 | 12.60 | 0.1181 | 0.2791 | 0.5700 | 0.0185 | 0.535 |
| 93 | 12.74 | 0.1037 | 0.2668 | 0.5657 | 0.0114 | 0.572 |
| 94 | 13.34 | 0.0641 | 0.1683 | 0.3561 | 0.0103 | 0.891 |
| 95 | 13.54 | 0.0688 | 0.1841 | 0.3944 | 0.0060 | 0.838 |
| 96 | 13.70 | 0.0894 | 0.2429 | 0.5282 | 0.0035 | 0.646 |
| 97 | 13.80 | 0.1244 | 0.3597 | 0.7430 | 0.0073 | 0.434 |
| 98 | 13.99 | 0.1524 | 0.4272 | 0.8831 | 0.0025 | 0.370 |
| 99 | 14.10 | 0.1850 | 0.5502 | 1.1157 | 0.0033 | 0.288 |
| 100 | 14.37 | 0.0637 | 0.1556 | 0.3228 | 0.0005 | 1.02 |
| 101 | 14.46 | 0.0744 | 0.1698 | 0.3404 | 0.0004 | 0.935 |
| 102 | 14.68 | 0.0972 | 0.2336 | 0.4804 | 0.0182 | 0.632 |
| 103 | 15.01 | 0.1158 | 0.2610 | 0.5188 | 0.0077 | 0.592 |
| 104 | 15.42 | 0.1218 | 0.2631 | 0.5191 | 0.0058 | 0.592 |
| 105 | 15.51 | 0.1197 | 0.2570 | 0.5068 | 0.0038 | 0.610 |
| 106 | 15.53 | 0.1154 | 0.2859 | 0.5782 | 0.0192 | 0.522 |
| 107 | 15.65 | 0.1050 | 0.2245 | 0.4379 | 0.0031 | 0.699 |
| 108 | 15.91 | 0.1754 | 0.3815 | 0.7447 | 0.0026 | 0.414 |
| 109 | 15.96 | 0.1217 | 0.2559 | 0.5158 | 0.0044 | 0.611 |
| 110 | 16.00 | 0.1017 | 0.2159 | 0.4307 | 0.0053 | 0.720 |
| 111 | 16.20 | 0.0837 | 0.1836 | 0.3695 | 0.0221 | 0.774 |
| 112 | 16.29 | 0.1155 | 0.2422 | 0.4856 | 0.0170 | 0.614 |
| 113 | 16.47 | 0.1305 | 0.2492 | 0.4752 | 0.0029 | 0.631 |
| 114 | 17.01 | 0.2253 | 0.4759 | 0.9086 | 0.0024 | 0.333 |
| 115 | 17.20 | 0.0878 | 0.1636 | 0.3109 | 0.0046 | 0.946 |
| 116 | 17.26 | 0.1169 | 0.2122 | 0.4005 | 0.0093 | 0.718 |
| 117 | 17.31 | 0.1071 | 0.1977 | 0.3750 | 0.0083 | 0.773 |
| 118 | 17.40 | 0.1303 | 0.2352 | 0.4450 | 0.0144 | 0.637 |
| 119 | 17.59 | 0.1429 | 0.2813 | 0.5506 | 0.0111 | 0.544 |
| 120 | 17.65 | 0.1637 | 0.2999 | 0.5734 | 0.0052 | 0.522 |
| 121 | 17.74 | 0.1480 | 0.2668 | 0.5056 | 0.0066 | 0.582 |
| 122 | 18.01 | 0.1889 | 0.3669 | 0.6916 | 0.0018 | 0.432 |
| 123 | 18.48 | 0.1468 | 0.2746 | 0.5159 | 0.0012 | 0.577 |
| 124 | 18.52 | 0.0896 | 0.1620 | 0.3055 | 0.0009 | 0.977 |
| 125 | 18.55 | 0.2285 | 0.4147 | 0.7638 | 0.0021 | 0.382 |
| 126 | 18.64 | 0.0663 | 0.1226 | 0.2294 | 0.0043 | 1.25 |
| 127 | 18.69 | 0.0803 | 0.1438 | 0.2672 | 0.0037 | 1.08 |
| 128 | 18.91 | 0.0616 | 0.1169 | 0.2191 | 0.0090 | 1.26 |
| 129 | 18.93 | 0.0660 | 0.1245 | 0.2336 | 0.0086 | 1.20 |
| 130 | 19.86 | 0.1022 | 0.1906 | 0.3711 | 0.0095 | 0.795 |
| 131 | 19.94 | 0.1214 | 0.2091 | 0.3917 | 0.0016 | 0.755 |
| 132 | 19.97 | 0.1227 | 0.2112 | 0.3952 | 0.0020 | 0.747 |
| 133 | 20.23 | 0.1284 | 0.2262 | 0.4292 | 0.0106 | 0.672 |
| 134 | 20.25 | 0.1217 | 0.2165 | 0.4137 | 0.0451 | 0.608 |
| 135 | 20.37 | 0.0619 | 0.1297 | 0.2604 | 0.0776 | 0.767 |
| 136 | 20.55 | 0.0511 | 0.1117 | 0.2271 | 0.1873 | 0.532 |
| 137 | 20.57 | 0.0339 | 0.0664 | 0.1312 | 0.0832 | 1.06 |
| 138 | 20.57 | 0.0499 | 0.0942 | 0.1830 | 0.0809 | 0.909 |
| 139 | 20.58 | 0.0545 | 0.1043 | 0.2058 | 0.0913 | 0.814 |
| 140 | 20.62 | 0.0910 | 0.1650 | 0.3182 | 0.0632 | 0.697 |
| 141 | 20.63 | 0.0528 | 0.1106 | 0.2244 | 0.1417 | 0.631 |
| 142 | 21.06 | 0.0554 | 0.0973 | 0.1851 | 0.3164 | 0.385 |
| 143 | 21.07 | 0.0532 | 0.0937 | 0.1792 | 0.3666 | 0.346 |
| 144 | 21.12 | 0.0660 | 0.1139 | 0.2304 | 0.0566 | 0.933 |
| 145 | 21.14 | 0.0690 | 0.1197 | 0.2411 | 0.1553 | 0.579 |
| 146 | 21.20 | 0.0693 | 0.1229 | 0.2507 | 0.1021 | 0.707 |
| 147 | 21.21 | 0.0948 | 0.1629 | 0.3157 | 0.1219 | 0.559 |
| 148 | 21.35 | 0.0835 | 0.1392 | 0.2585 | 0.0776 | 0.734 |
| 149 | 21.43 | 0.1435 | 0.2300 | 0.4186 | 0.0475 | 0.574 |
| 150 | 21.81 | 0.1369 | 0.2327 | 0.4350 | 0.0077 | 0.662 |
| 151 | 21.85 | 0.1231 | 0.2136 | 0.4027 | 0.0120 | 0.705 |
| 152 | 22.24 | 0.1803 | 0.2851 | 0.5164 | 0.0126 | 0.535 |
| 153 | 22.30 | 0.1789 | 0.2832 | 0.5136 | 0.0110 | 0.541 |
| 154 | 25.66 | 0.5006 | 0.7105 | 1.2224 | 0.0140 | 0.220 |
| 155 | 25.77 | 0.2793 | 0.4061 | 0.7173 | 0.0001 | 0.392 |
| 156 | 26.37 | 0.2759 | 0.3985 | 0.6958 | 0.0102 | 0.389 |
| 157 | 26.41 | 0.2091 | 0.3109 | 0.5530 | 0.0084 | 0.498 |
| 158 | 26.52 | 0.2923 | 0.4240 | 0.7460 | 0.0254 | 0.354 |
| 159 | 26.54 | 0.2967 | 0.4290 | 0.7506 | 0.0144 | 0.359 |
| 160 | 28.43 | 0.2985 | 0.4649 | 0.8366 | 0.6986 | 0.137 |
| 161 | 28.78 | 0.2197 | 0.3451 | 0.6358 | 0.0741 | 0.380 |
| 162 | 28.82 | 0.2255 | 0.3531 | 0.6488 | 0.0781 | 0.369 |
| 163 | 29.58 | 0.1794 | 0.2713 | 0.4879 | 0.0291 | 0.530 |
| 164 | 29.89 | 0.2240 | 0.3395 | 0.6130 | 0.0161 | 0.448 |
| 165 | 29.96 | 0.2531 | 0.3761 | 0.6712 | 0.0013 | 0.422 |
| 166 | 35.22 | 0.2527 | 0.3581 | 0.6026 | 0.1678 | 0.303 |
| 167 | 35.99 | 0.1991 | 0.2767 | 0.4612 | 0.3967 | 0.236 |
| 168 | 36.44 | 0.1447 | 0.2059 | 0.3466 | 0.3469 | 0.288 |
| 169 | 36.44 | 0.1322 | 0.1991 | 0.3455 | 0.2808 | 0.332 |
| 170 | 37.24 | 0.1751 | 0.2408 | 0.3947 | 0.1496 | 0.408 |
| 171 | 37.44 | 0.1489 | 0.2072 | 0.3405 | 0.1421 | 0.456 |
| 172 | 37.77 | 0.1734 | 0.2488 | 0.4098 | 0.3170 | 0.281 |
| 173 | 38.55 | 0.1802 | 0.2651 | 0.4426 | 0.1028 | 0.433 |
| 174 | 39.35 | 0.2213 | 0.2979 | 0.4733 | 0.0446 | 0.465 |
| 175 | 39.82 | 0.1565 | 0.2120 | 0.3370 | 0.1624 | 0.425 |
| 176 | 39.86 | 0.1819 | 0.2466 | 0.3915 | 0.1117 | 0.444 |
| 177 | 40.13 | 0.1423 | 0.1975 | 0.3169 | 0.0941 | 0.546 |
| 178 | 40.77 | 0.1083 | 0.1555 | 0.2521 | 0.4286 | 0.272 |
| 179 | 41.31 | 0.1615 | 0.2135 | 0.3325 | 0.2792 | 0.323 |
| 180 | 41.37 | 0.1938 | 0.2499 | 0.3841 | 0.2527 | 0.317 |
| 181 | 41.43 | 0.2376 | 0.2964 | 0.4469 | 0.2984 | 0.268 |
| 182 | 41.47 | 0.1671 | 0.2163 | 0.3326 | 0.2084 | 0.375 |
| 183 | 41.68 | 0.1097 | 0.1411 | 0.2164 | 0.2923 | 0.367 |
| 184 | 44.95 | 0.1963 | 0.2342 | 0.3388 | 0.2252 | 0.346 |
| 185 | 45.18 | 0.2047 | 0.2404 | 0.3439 | 0.1506 | 0.407 |
| 186 | 45.26 | 0.1787 | 0.2145 | 0.3109 | 0.1627 | 0.422 |
| 187 | 45.30 | 0.2216 | 0.2593 | 0.3699 | 0.1362 | 0.402 |
| 188 | 45.60 | 0.2841 | 0.3209 | 0.4458 | 0.3167 | 0.250 |
| 189 | 45.88 | 0.2802 | 0.3186 | 0.4445 | 0.2673 | 0.272 |

Over the whole mesh at 300 K, with the branches numbered by frequency and the means weighted by heat capacity:

| Branch | Mean THz | Heat capacity (kJ/(m³ K)) | Mean speed (km/s) | Mean width (THz) | Particle conductivity (mW/(m K)) |
| --- | --- | --- | --- | --- | --- |
| 1 | 1.98 | 22.6 | 1.579 | 0.1368 | 392.1 |
| 2 | 2.53 | 22.4 | 1.840 | 0.0992 | 650.2 |
| 3 | 2.93 | 22.3 | 2.081 | 0.0565 | 278.5 |
| 4 | 3.13 | 22.6 | 2.048 | 0.0564 | 486.4 |
| 5 | 3.35 | 22.5 | 1.908 | 0.0457 | 366.7 |
| 6 | 3.49 | 22.5 | 1.694 | 0.0653 | 112.1 |
| 7 | 3.72 | 22.4 | 2.039 | 0.0652 | 156.7 |
| 8 | 3.85 | 22.3 | 2.039 | 0.0549 | 130.3 |
| 9 | 4.05 | 22.3 | 1.887 | 0.0859 | 115.5 |
| 10 | 4.24 | 22.2 | 1.613 | 0.0817 | 62.8 |
| 11 | 4.36 | 22.1 | 1.589 | 0.0703 | 79.0 |
| 12 | 4.47 | 22.1 | 1.457 | 0.0663 | 53.3 |
| 13 | 4.58 | 22.0 | 1.605 | 0.0735 | 66.6 |
| 14 | 4.68 | 22.0 | 1.383 | 0.0738 | 42.0 |
| 15 | 4.75 | 22.0 | 1.553 | 0.0648 | 70.9 |
| 16 | 4.84 | 21.9 | 1.407 | 0.0730 | 42.2 |
| 17 | 4.92 | 21.9 | 1.306 | 0.0647 | 45.0 |
| 18 | 5.01 | 21.9 | 1.507 | 0.0822 | 50.0 |
| 19 | 5.12 | 21.8 | 1.352 | 0.0928 | 30.5 |
| 20 | 5.24 | 21.8 | 1.552 | 0.1002 | 38.3 |
| 21 | 5.34 | 21.7 | 1.499 | 0.1042 | 34.6 |
| 22 | 5.48 | 21.6 | 1.439 | 0.1035 | 31.7 |
| 23 | 5.61 | 21.6 | 1.532 | 0.0819 | 51.8 |
| 24 | 5.71 | 21.5 | 1.595 | 0.0960 | 47.6 |
| 25 | 5.82 | 21.5 | 1.489 | 0.0865 | 42.1 |
| 26 | 5.94 | 21.4 | 1.237 | 0.0934 | 24.1 |
| 27 | 6.04 | 21.3 | 1.436 | 0.1018 | 29.6 |
| 28 | 6.15 | 21.3 | 1.295 | 0.1192 | 23.4 |
| 29 | 6.23 | 21.2 | 1.362 | 0.1179 | 25.1 |
| 30 | 6.32 | 21.2 | 1.347 | 0.1057 | 26.5 |
| 31 | 6.41 | 21.1 | 1.472 | 0.1226 | 31.3 |
| 32 | 6.49 | 21.1 | 1.385 | 0.1162 | 22.8 |
| 33 | 6.57 | 21.1 | 1.409 | 0.1256 | 24.0 |
| 34 | 6.66 | 21.0 | 1.335 | 0.0997 | 28.6 |
| 35 | 6.77 | 20.9 | 1.248 | 0.1071 | 25.9 |
| 36 | 6.87 | 20.9 | 1.343 | 0.1124 | 26.5 |
| 37 | 6.97 | 20.8 | 1.173 | 0.1117 | 22.5 |
| 38 | 7.05 | 20.8 | 1.220 | 0.1106 | 24.3 |
| 39 | 7.17 | 20.7 | 1.126 | 0.1052 | 20.8 |
| 40 | 7.28 | 20.6 | 1.057 | 0.1143 | 18.7 |
| 41 | 7.38 | 20.6 | 1.204 | 0.1158 | 20.7 |
| 42 | 7.48 | 20.5 | 1.241 | 0.1121 | 21.6 |
| 43 | 7.57 | 20.4 | 1.186 | 0.1226 | 16.3 |
| 44 | 7.66 | 20.4 | 1.271 | 0.1397 | 19.1 |
| 45 | 7.72 | 20.3 | 1.336 | 0.1278 | 21.2 |
| 46 | 7.82 | 20.3 | 1.156 | 0.1316 | 14.7 |
| 47 | 7.91 | 20.2 | 1.124 | 0.1296 | 13.5 |
| 48 | 8.00 | 20.2 | 1.067 | 0.1341 | 12.3 |
| 49 | 8.08 | 20.1 | 1.321 | 0.1381 | 18.0 |
| 50 | 8.18 | 20.0 | 1.305 | 0.1395 | 19.9 |
| 51 | 8.28 | 20.0 | 1.162 | 0.1298 | 15.0 |
| 52 | 8.37 | 19.9 | 1.246 | 0.1367 | 15.2 |
| 53 | 8.46 | 19.8 | 1.177 | 0.1340 | 15.6 |
| 54 | 8.54 | 19.8 | 1.206 | 0.1448 | 13.2 |
| 55 | 8.65 | 19.7 | 1.459 | 0.1573 | 17.5 |
| 56 | 8.79 | 19.6 | 1.168 | 0.1605 | 11.0 |
| 57 | 8.95 | 19.5 | 1.221 | 0.1545 | 12.6 |
| 58 | 9.07 | 19.4 | 1.155 | 0.1541 | 12.3 |
| 59 | 9.19 | 19.3 | 0.958 | 0.1598 | 10.0 |
| 60 | 9.29 | 19.3 | 0.764 | 0.1556 | 4.9 |
| 61 | 9.39 | 19.2 | 0.805 | 0.1753 | 4.7 |
| 62 | 9.49 | 19.1 | 1.101 | 0.1635 | 9.8 |
| 63 | 9.61 | 19.0 | 0.988 | 0.1866 | 8.0 |
| 64 | 9.73 | 18.9 | 0.988 | 0.1759 | 7.7 |
| 65 | 9.85 | 18.8 | 1.063 | 0.1719 | 9.5 |
| 66 | 9.98 | 18.7 | 0.817 | 0.1806 | 4.5 |
| 67 | 10.10 | 18.7 | 0.879 | 0.1622 | 6.4 |
| 68 | 10.21 | 18.6 | 0.921 | 0.1845 | 6.7 |
| 69 | 10.31 | 18.5 | 0.698 | 0.1723 | 3.9 |
| 70 | 10.40 | 18.4 | 0.961 | 0.1777 | 7.7 |
| 71 | 10.53 | 18.3 | 0.864 | 0.1867 | 5.3 |
| 72 | 10.62 | 18.2 | 0.795 | 0.1855 | 4.4 |
| 73 | 10.74 | 18.2 | 0.803 | 0.1753 | 4.1 |
| 74 | 10.83 | 18.1 | 0.877 | 0.1806 | 4.7 |
| 75 | 10.94 | 18.0 | 0.819 | 0.1857 | 4.5 |
| 76 | 11.03 | 17.9 | 0.812 | 0.1874 | 4.9 |
| 77 | 11.15 | 17.8 | 0.881 | 0.1966 | 6.1 |
| 78 | 11.27 | 17.7 | 1.025 | 0.1899 | 7.2 |
| 79 | 11.42 | 17.6 | 0.833 | 0.2023 | 4.5 |
| 80 | 11.56 | 17.5 | 0.677 | 0.2008 | 2.4 |
| 81 | 11.64 | 17.4 | 0.589 | 0.1980 | 2.0 |
| 82 | 11.78 | 17.3 | 0.671 | 0.2109 | 2.4 |
| 83 | 11.89 | 17.2 | 0.702 | 0.2032 | 2.7 |
| 84 | 11.96 | 17.2 | 0.684 | 0.2170 | 2.5 |
| 85 | 12.10 | 17.0 | 0.652 | 0.2062 | 2.7 |
| 86 | 12.19 | 17.0 | 0.641 | 0.2006 | 2.4 |
| 87 | 12.29 | 16.9 | 0.558 | 0.2208 | 1.6 |
| 88 | 12.42 | 16.8 | 0.589 | 0.2178 | 1.8 |
| 89 | 12.51 | 16.7 | 0.635 | 0.2184 | 2.1 |
| 90 | 12.61 | 16.6 | 0.567 | 0.2215 | 1.6 |
| 91 | 12.72 | 16.5 | 0.702 | 0.2223 | 2.4 |
| 92 | 12.84 | 16.4 | 0.695 | 0.2342 | 2.3 |
| 93 | 12.96 | 16.3 | 0.857 | 0.2492 | 4.4 |
| 94 | 13.12 | 16.2 | 0.770 | 0.2480 | 3.3 |
| 95 | 13.26 | 16.1 | 0.748 | 0.2521 | 2.5 |
| 96 | 13.39 | 16.0 | 0.933 | 0.2405 | 4.1 |
| 97 | 13.52 | 15.9 | 1.003 | 0.2510 | 4.8 |
| 98 | 13.86 | 15.6 | 0.593 | 0.3611 | 1.1 |
| 99 | 14.12 | 15.3 | 0.435 | 0.3435 | 0.7 |
| 100 | 14.64 | 14.9 | 0.668 | 0.3471 | 1.4 |
| 101 | 14.84 | 14.7 | 0.690 | 0.3013 | 2.1 |
| 102 | 15.05 | 14.5 | 0.594 | 0.2560 | 1.7 |
| 103 | 15.15 | 14.5 | 0.516 | 0.2686 | 0.9 |
| 104 | 15.31 | 14.3 | 0.535 | 0.3099 | 1.0 |
| 105 | 15.43 | 14.2 | 0.439 | 0.2899 | 0.7 |
| 106 | 15.50 | 14.2 | 0.706 | 0.3081 | 1.6 |
| 107 | 15.70 | 14.0 | 0.506 | 0.3036 | 1.0 |
| 108 | 15.83 | 13.9 | 0.552 | 0.2776 | 0.9 |
| 109 | 15.89 | 13.8 | 0.537 | 0.2900 | 0.9 |
| 110 | 15.95 | 13.8 | 0.554 | 0.3249 | 0.9 |
| 111 | 16.19 | 13.6 | 0.582 | 0.2695 | 1.3 |
| 112 | 16.24 | 13.5 | 0.468 | 0.2583 | 0.8 |
| 113 | 16.48 | 13.3 | 0.997 | 0.3314 | 2.6 |
| 114 | 16.64 | 13.2 | 0.718 | 0.2606 | 2.2 |
| 115 | 16.74 | 13.1 | 0.894 | 0.2607 | 3.3 |
| 116 | 16.92 | 13.0 | 0.680 | 0.2775 | 1.7 |
| 117 | 17.01 | 12.9 | 0.548 | 0.2543 | 1.1 |
| 118 | 17.14 | 12.8 | 0.606 | 0.3051 | 1.2 |
| 119 | 17.24 | 12.7 | 0.509 | 0.2793 | 0.8 |
| 120 | 17.28 | 12.7 | 0.617 | 0.3310 | 1.0 |
| 121 | 17.42 | 12.5 | 0.573 | 0.3388 | 1.1 |
| 122 | 17.56 | 12.4 | 0.655 | 0.2796 | 1.6 |
| 123 | 17.66 | 12.3 | 0.789 | 0.2554 | 2.4 |
| 124 | 18.39 | 11.7 | 0.995 | 0.3769 | 2.2 |
| 125 | 18.80 | 11.4 | 0.411 | 0.3489 | 0.4 |
| 126 | 19.00 | 11.3 | 0.868 | 0.1878 | 3.1 |
| 127 | 19.04 | 11.2 | 0.773 | 0.2158 | 2.7 |
| 128 | 19.34 | 11.0 | 0.796 | 0.2009 | 2.5 |
| 129 | 19.38 | 11.0 | 0.842 | 0.1992 | 2.6 |
| 130 | 19.83 | 10.6 | 0.613 | 0.2294 | 1.1 |
| 131 | 20.17 | 10.3 | 0.653 | 0.2375 | 1.4 |
| 132 | 20.25 | 10.3 | 0.754 | 0.2305 | 1.8 |
| 133 | 20.36 | 10.2 | 0.518 | 0.2233 | 0.9 |
| 134 | 20.51 | 10.1 | 0.468 | 0.2590 | 0.6 |
| 135 | 20.63 | 10.0 | 0.434 | 0.2537 | 0.6 |
| 136 | 20.74 | 9.9 | 0.443 | 0.2652 | 0.5 |
| 137 | 20.86 | 9.8 | 0.640 | 0.2588 | 1.1 |
| 138 | 21.27 | 9.5 | 0.610 | 0.2542 | 1.3 |
| 139 | 21.30 | 9.5 | 0.583 | 0.2488 | 1.2 |
| 140 | 21.39 | 9.4 | 0.581 | 0.2715 | 1.2 |
| 141 | 21.42 | 9.4 | 0.574 | 0.2780 | 1.1 |
| 142 | 21.96 | 9.0 | 1.005 | 0.3053 | 2.6 |
| 143 | 22.01 | 9.0 | 1.142 | 0.3251 | 3.2 |
| 144 | 22.06 | 8.9 | 1.051 | 0.3306 | 2.7 |
| 145 | 22.13 | 8.9 | 1.085 | 0.3328 | 2.4 |
| 146 | 22.19 | 8.8 | 1.091 | 0.3554 | 2.7 |
| 147 | 22.26 | 8.8 | 0.985 | 0.3525 | 2.2 |
| 148 | 22.44 | 8.7 | 0.984 | 0.3194 | 2.3 |
| 149 | 22.54 | 8.6 | 1.113 | 0.3184 | 2.7 |
| 150 | 22.66 | 8.5 | 1.202 | 0.3375 | 3.2 |
| 151 | 22.76 | 8.4 | 1.143 | 0.3481 | 2.9 |
| 152 | 22.93 | 8.3 | 1.232 | 0.3941 | 4.0 |
| 153 | 23.08 | 8.2 | 1.582 | 0.4075 | 7.7 |
| 154 | 25.32 | 6.8 | 0.371 | 0.5919 | 0.1 |
| 155 | 25.52 | 6.7 | 0.341 | 0.4742 | 0.1 |
| 156 | 25.95 | 6.5 | 0.434 | 0.4847 | 0.2 |
| 157 | 25.97 | 6.5 | 0.470 | 0.4786 | 0.2 |
| 158 | 26.34 | 6.2 | 0.297 | 0.4562 | 0.1 |
| 159 | 26.38 | 6.2 | 0.297 | 0.4580 | 0.1 |
| 160 | 28.44 | 5.2 | 0.109 | 0.8710 | 0.0 |
| 161 | 28.85 | 5.0 | 0.469 | 0.4000 | 0.2 |
| 162 | 28.88 | 5.0 | 0.424 | 0.3995 | 0.1 |
| 163 | 29.47 | 4.7 | 0.432 | 0.3778 | 0.2 |
| 164 | 29.68 | 4.6 | 0.302 | 0.4217 | 0.1 |
| 165 | 29.73 | 4.6 | 0.349 | 0.4271 | 0.1 |
| 166 | 34.82 | 2.7 | 0.906 | 0.9499 | 0.4 |
| 167 | 35.49 | 2.6 | 0.951 | 0.6543 | 0.3 |
| 168 | 35.79 | 2.5 | 0.884 | 0.6332 | 0.2 |
| 169 | 35.94 | 2.4 | 0.984 | 0.6379 | 0.3 |
| 170 | 36.20 | 2.4 | 1.033 | 0.7049 | 0.3 |
| 171 | 36.50 | 2.3 | 1.093 | 0.6748 | 0.3 |
| 172 | 36.95 | 2.2 | 1.128 | 0.9226 | 0.4 |
| 173 | 37.36 | 2.1 | 1.243 | 0.5749 | 0.4 |
| 174 | 37.53 | 2.1 | 1.344 | 0.7563 | 0.5 |
| 175 | 37.77 | 2.0 | 1.581 | 0.7163 | 0.7 |
| 176 | 37.95 | 2.0 | 1.628 | 0.8058 | 0.7 |
| 177 | 38.03 | 1.9 | 1.704 | 0.7531 | 0.7 |
| 178 | 40.17 | 1.5 | 1.327 | 0.8769 | 0.3 |
| 179 | 40.29 | 1.5 | 1.456 | 1.0055 | 0.3 |
| 180 | 40.89 | 1.4 | 1.616 | 0.6508 | 0.4 |
| 181 | 41.03 | 1.4 | 2.057 | 0.6050 | 0.8 |
| 182 | 41.27 | 1.4 | 2.074 | 0.6002 | 0.9 |
| 183 | 41.65 | 1.3 | 2.243 | 0.5833 | 0.8 |
| 184 | 43.53 | 1.1 | 1.548 | 0.7152 | 0.2 |
| 185 | 43.70 | 1.0 | 1.372 | 1.0869 | 0.1 |
| 186 | 43.81 | 1.0 | 1.405 | 0.9691 | 0.2 |
| 187 | 44.17 | 1.0 | 2.094 | 0.7239 | 0.7 |
| 188 | 44.68 | 0.9 | 2.012 | 0.9618 | 0.5 |
| 189 | 44.75 | 0.9 | 2.061 | 0.9281 | 0.5 |

The heat capacity comes to 2.67 MJ/(m³ K), and the last column to 4.43 W/(m K). The mean mode moves at 1.07 km/s and has a width of 0.19 THz, against a mean spacing between branches of 47.49/189 = 0.25 THz. Weighted by the particle conductivity, the median speed is 3.06 km/s, the median lifetime 3.9 ps and the median mean free path 12 nm.

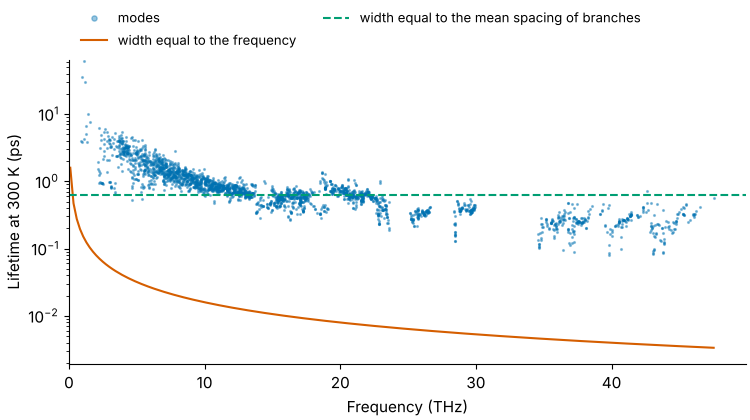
The lifetimes at 300 K of 2,500 modes of S17, picked at random from the mesh's distinct wave vectors. Modes below the dashed line overlap their neighbours, as do some above it where branches crowd. Below the solid line a mode would hardly oscillate, and none of those drawn lies there.

#### The conductivity

Conductivities are in W/(m K). x, y and z are the Cartesian axes in which the conventional cell's unit vectors are a = (1.000, 0.000, 0.000), b = (0.113, 0.994, 0.000), c = (0.028, 0.083, 0.996).

| T (K) | xx | yy | zz | yz | xz | xy | Mean as particles | Mean between branches | Mean in total | Width ÷ frequency, capped at 100%, mean by heat capacity |
| --- | --- | --- | --- | --- | --- | --- | --- | --- | --- | --- |
| 50 | 34.816 | 18.314 | 149.798 | −16.383 | 2.710 | −1.019 | 67.598 | 0.044 | 67.643 | 0.2% |
| 100 | 18.618 | 8.037 | 30.468 | −3.057 | 0.334 | 0.138 | 18.758 | 0.283 | 19.041 | 0.5% |
| 150 | 12.317 | 5.333 | 14.585 | −1.386 | 0.163 | 0.244 | 10.240 | 0.505 | 10.745 | 0.8% |
| 200 | 9.271 | 4.240 | 9.602 | −0.890 | 0.121 | 0.263 | 7.059 | 0.646 | 7.704 | 1.1% |
| 300 | 6.437 | 3.322 | 5.996 | −0.546 | 0.089 | 0.267 | 4.432 | 0.820 | 5.252 | 1.6% |
| 400 | 5.118 | 2.928 | 4.592 | −0.414 | 0.077 | 0.266 | 3.284 | 0.929 | 4.213 | 2.2% |
| 500 | 4.351 | 2.715 | 3.852 | −0.344 | 0.071 | 0.265 | 2.635 | 1.005 | 3.639 | 2.7% |
| 600 | 3.841 | 2.581 | 3.395 | −0.301 | 0.067 | 0.265 | 2.213 | 1.060 | 3.272 | 3.2% |
| 750 | 3.322 | 2.451 | 2.961 | −0.259 | 0.063 | 0.264 | 1.794 | 1.117 | 2.911 | 3.9% |
| 900 | 2.964 | 2.364 | 2.683 | −0.232 | 0.061 | 0.263 | 1.514 | 1.157 | 2.670 | 4.6% |

At 300 K the principal values are 3.19, 6.10 and 6.46, and the terms between branches give 16% of the mean. From 300 to 600 K the mean goes as T to the power −0.68, where particles with a classical heat capacity would give −1. The value at 50 K hangs on few modes, and is the least sure.

With the heat capacity C, the mean conductivity gives the diffusivity κ/C, which sets how fast a change of temperature spreads, and the effusivity √(κC), which sets how much heat a surface takes up.

| T (K) | κ (W/(m K)) | C (MJ/(m³ K)) | Diffusivity (mm²/s) | Effusivity (W √s/(m² K)) |
| --- | --- | --- | --- | --- |
| 100 | 19.0 | 0.840 | 22.7 | 4000 |
| 300 | 5.25 | 2.67 | 1.96 | 3750 |
| 600 | 3.27 | 3.67 | 0.893 | 3460 |

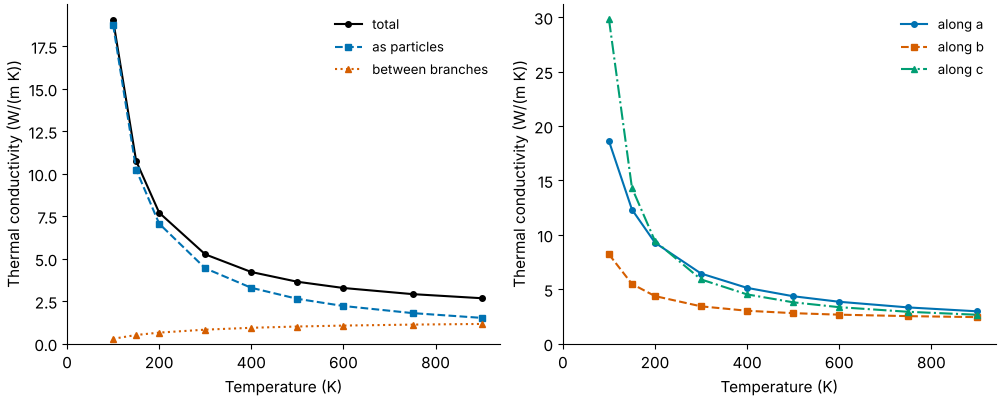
The lattice's thermal conductivity of S17, from the first run (on a mesh, with Lorentzian lines), as the mean over directions with its two parts (left), and in total along the conventional cell's axes (right).

#### Which phonons carry it

| Frequency (THz) | Particle conductivity at 300 K (mW/(m K)) |
| --- | --- |
| 0.00 to 2.38 | 1801.8 |
| 2.38 to 4.76 | 1307.2 |
| 4.76 to 7.14 | 726.7 |
| 7.14 to 9.52 | 335.1 |
| 9.52 to 11.90 | 108.9 |
| 11.90 to 14.28 | 40.9 |
| 14.28 to 16.66 | 18.8 |
| 16.66 to 19.04 | 21.5 |
| 19.04 to 21.42 | 19.9 |
| 21.42 to 23.80 | 38.6 |
| 23.80 to 26.18 | 0.5 |
| 26.18 to 28.56 | 0.2 |
| 28.56 to 30.94 | 0.6 |
| 30.94 to 33.32 | 0.0 |
| 33.32 to 35.70 | 0.7 |
| 35.70 to 38.08 | 2.7 |
| 38.08 to 40.46 | 2.2 |
| 40.46 to 42.83 | 2.9 |
| 42.83 to 45.21 | 1.3 |
| 45.21 to 47.59 | 1.1 |

| Mean free path up to (nm) | Share of the particle conductivity |
| --- | --- |
| 0.48 | 0.9% |
| 0.96 | 3.7% |
| 1.9 | 10.0% |
| 3.9 | 24.5% |
| 7.7 | 39.9% |
| 15 | 54.1% |
| 31 | 65.6% |
| 62 | 67.3% |
| 124 | 67.3% |
| 247 | 81.9% |
| 495 | 81.9% |

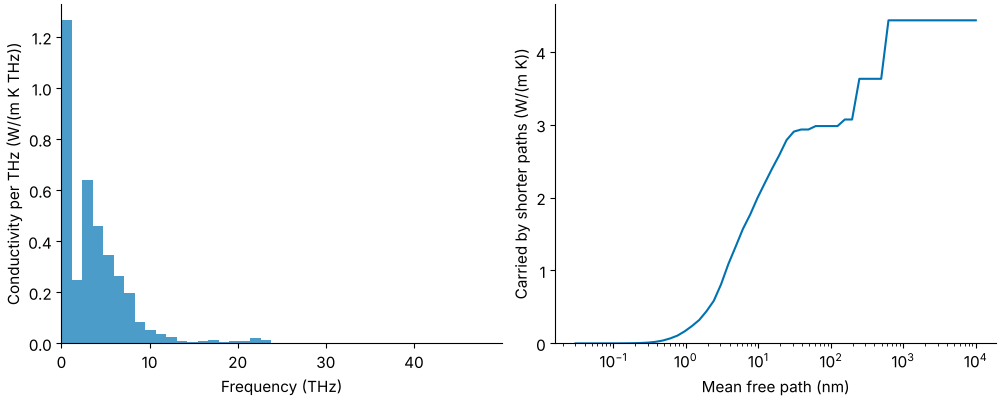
Which phonons of S17 carry the particle part of the conductivity at 300 K, by frequency (left) and accumulated over mean free path (right). Half of it comes from under 2.9 THz, and half from paths shorter than 12 nm.

Walls a distance L apart add a rate of about v/L to each mode. This is the mean conductivity with them, taking the terms between branches as unchanged, beside that of an isotopically pure crystal.

| T (K) | Large crystal | L = 10 nm | L = 30 nm | L = 100 nm | L = 1,000 nm | No isotopes |
| --- | --- | --- | --- | --- | --- | --- |
| 100 | 19.0 | 2.52 | 4.49 | 7.10 | 12.1 | 19.5 |
| 300 | 5.25 | 2.68 | 3.32 | 3.89 | 4.81 | 5.36 |
| 600 | 3.27 | 2.30 | 2.57 | 2.81 | 3.17 | 3.39 |

#### Convergence

At 300 K, as means over directions in W/(m K):

| Run | Wave vectors | Range of the constants (Å) | As particles | Between branches | Total |
| --- | --- | --- | --- | --- | --- |
| Main | 72 | 4.50 | 4.432 | 0.820 | 5.252 |
| Coarser mesh | 24 | 4.50 | 2.811 | 1.015 | 3.826 |
| Coarser mesh and shorter range | 24 | 3.69 | 2.600 | 0.959 | 3.559 |

The runs' differences give an error bar on the mean at 300 K. Where the finer mesh gives more, what a mesh misses is taken to go as its spacing.

| Source | Arithmetic | Change (W/(m K)) |
| --- | --- | --- |
| Mesh, carried on to an endless one | (5.252 − 3.826)/(∛(72/24) − 1) | 3.224 |
| Range of the constants | 3.559 − 3.826 | −0.267 |

The root of the sum of their squares is 3.235 W/(m K).

A finite mesh misses the longest sound waves, and relaxation times treat collisions that keep the crystal momentum as if they resisted the flow. Both tend to make the value too low, and leaving out four-phonon scattering and defects makes it too high.

### The polymorph's values

At 300 K the mean is 5 ± 3 W/(m K). That bar is the mean's alone, and covers the mesh and the range of the third-order constants, but those constants weren't tested against DFT for S17. It doesn't cover the harmonic supercell's size, four-phonon scattering, the shift of frequencies with temperature or defects, which may matter more.

At 300 K S17 conducts 6.44, 3.42 and 5.89 W/(m K) along its conventional axes a, b and c. Half of its particle part comes from mean free paths under 12 nm, and grains of 30 nm would bring the mean down to 3.32 W/(m K).

Along the cell's longest repeat S17 conducts 6.00 W/(m K) at 300 K on the main mesh, and 2.17 on the coarser one. The main mesh is fine along that line and coarse across it, which can overstate the sound waves that run that way. So that value and the anisotropy aren't converged. In S17 a coarser mesh changes the value at 300 K by −27%, so it isn't converged to better than that. In S17 76% of the rms force at 600 K isn't harmonic, so its values at that temperature and above are rough. No separate long-range electric term is added to the phonons, so the splitting of longitudinal from transverse optical modes is missing at Γ and rough near it. The values are for a perfect crystal, and assume that the phase survives at each temperature.

## Inelastic neutron scattering of polymorph S17

The phonons here are calculated in the learned interatomic potential that was used for the structure search.

A neutron that creates a phonon loses that phonon's energy, so the scattering at each momentum transfer Q maps the spectrum. For one mode of angular frequency ω and eigenvector e, the strength is |Σ b·exp(−Q·U·Q/2)·(Q·e)/√m|²·(n + 1)·ħ/(2ω). Σ runs over the primitive cell's N atoms, b is the natural element's coherent scattering length in pymatgen's table, U the atom's mean square displacement, m its mass and n the mode's occupation. The dynamical matrix is taken at Q with the atoms' positions in its phases, so e already holds the phase factor through which the atoms interfere. S(Q, E) is the sum of the strengths in an energy bin, averaged over the directions of Q, and divided by N and by the bin's width. Modes under 0.1 THz are left out.

### Polymorph S17

The phonons are the learned potential's, from a supercell of 3465 atoms. In each of 40 shells of Q, 0.25 1/Å thick, 100 vectors were drawn at random. The table gives S(Q, E) in thousandths of fm² per meV and atom, averaged over ranges of Q in 1/Å. Empty rows are skipped. Below the optical modes the scattering comes from few of the vectors, and is the least sure. Warming fills the low modes, but its thermal factor also weakens every one-phonon line, so the warm spectrum can lie under the cold one at high energies.

| Energy (meV) | 20 K, Q 0 to 2 | 20 K, Q 2 to 4 | 20 K, Q 4 to 6 | 20 K, Q 6 to 8 | 20 K, Q 8 to 10 | 300 K, Q 2 to 10 |
| --- | --- | --- | --- | --- | --- | --- |
| 0.0 to 2.6 | 0.1 | 5.8 | 3.2 | 2.6 | 27.1 | 82.8 |
| 2.6 to 5.2 | 0.1 | 2.6 | 13.6 | 18.1 | 21.6 | 76.0 |
| 5.2 to 7.8 | 0.3 | 4.5 | 10.5 | 27.8 | 24.9 | 60.9 |
| 7.8 to 10.3 | 1.0 | 7.9 | 21.5 | 43.0 | 55.2 | 83.4 |
| 10.3 to 12.9 | 1.0 | 8.8 | 26.6 | 44.2 | 62.6 | 76.7 |
| 12.9 to 15.5 | 1.1 | 11.0 | 27.6 | 54.2 | 70.6 | 76.8 |
| 15.5 to 18.1 | 2.0 | 16.3 | 42.1 | 76.5 | 102.7 | 99.1 |
| 18.1 to 20.7 | 2.3 | 15.4 | 37.7 | 71.5 | 98.2 | 83.5 |
| 20.7 to 23.3 | 2.9 | 19.6 | 47.5 | 87.8 | 124.6 | 94.8 |
| 23.3 to 25.9 | 1.6 | 15.3 | 36.9 | 70.9 | 104.0 | 74.3 |
| 25.9 to 28.4 | 1.4 | 14.6 | 37.8 | 68.7 | 95.7 | 68.3 |
| 28.4 to 31.0 | 1.6 | 14.1 | 39.7 | 69.5 | 102.2 | 67.6 |
| 31.0 to 33.6 | 1.7 | 13.2 | 36.2 | 63.5 | 90.3 | 58.7 |
| 33.6 to 36.2 | 1.8 | 11.1 | 31.0 | 53.5 | 77.2 | 48.1 |
| 36.2 to 38.8 | 1.6 | 10.6 | 28.9 | 48.6 | 80.0 | 45.3 |
| 38.8 to 41.4 | 1.4 | 8.4 | 25.1 | 42.2 | 64.5 | 36.8 |
| 41.4 to 44.0 | 1.5 | 9.0 | 25.7 | 41.9 | 66.3 | 36.6 |
| 44.0 to 46.5 | 1.4 | 8.9 | 25.0 | 40.5 | 65.2 | 35.1 |
| 46.5 to 49.1 | 1.2 | 7.5 | 21.6 | 35.7 | 53.4 | 29.3 |
| 49.1 to 51.7 | 1.3 | 7.5 | 21.5 | 36.0 | 61.8 | 30.8 |
| 51.7 to 54.3 | 1.2 | 6.3 | 18.2 | 29.8 | 47.3 | 24.3 |
| 54.3 to 56.9 | 0.8 | 3.6 | 11.7 | 20.2 | 33.0 | 16.1 |
| 56.9 to 59.5 | 0.4 | 2.3 | 6.9 | 11.2 | 17.8 | 9.0 |
| 59.5 to 62.1 | 0.4 | 2.5 | 7.2 | 11.9 | 19.6 | 9.7 |
| 62.1 to 64.6 | 1.2 | 5.7 | 18.7 | 29.8 | 48.1 | 23.9 |
| 64.6 to 67.2 | 0.9 | 4.3 | 14.5 | 23.0 | 39.6 | 18.9 |
| 67.2 to 69.8 | 0.8 | 4.0 | 14.7 | 20.8 | 37.2 | 17.7 |
| 69.8 to 72.4 | 1.2 | 4.7 | 19.0 | 27.2 | 49.8 | 23.1 |
| 72.4 to 75.0 | 0.4 | 1.5 | 5.7 | 8.7 | 15.3 | 7.2 |
| 75.0 to 77.6 | 0.2 | 1.1 | 3.2 | 5.7 | 10.1 | 4.5 |
| 77.6 to 80.2 | 0.5 | 2.8 | 10.6 | 16.0 | 27.3 | 12.7 |
| 80.2 to 82.7 | 0.3 | 1.6 | 6.8 | 10.7 | 16.8 | 7.9 |
| 82.7 to 85.3 | 0.7 | 3.2 | 12.5 | 19.1 | 31.3 | 14.5 |
| 85.3 to 87.9 | 0.5 | 3.7 | 11.9 | 19.3 | 31.2 | 14.5 |
| 87.9 to 90.5 | 0.7 | 4.4 | 13.1 | 22.8 | 34.0 | 16.3 |
| 90.5 to 93.1 | 0.3 | 2.5 | 7.8 | 13.0 | 20.2 | 9.4 |
| 93.1 to 95.7 | 0.2 | 3.3 | 10.5 | 16.5 | 26.6 | 12.2 |
| 95.7 to 98.3 | 0.1 | 2.0 | 6.0 | 10.5 | 17.0 | 7.6 |
| 98.3 to 100.8 | 0.0 | 0.0 | 0.0 | 0.0 | 0.1 | 0.0 |
| 103.4 to 106.0 | 0.3 | 0.9 | 3.8 | 6.6 | 9.5 | 4.4 |
| 106.0 to 108.6 | 0.5 | 1.4 | 6.0 | 10.3 | 14.2 | 6.9 |
| 108.6 to 111.2 | 0.3 | 0.8 | 3.4 | 6.7 | 9.9 | 4.4 |
| 116.4 to 118.9 | 0.2 | 1.0 | 2.6 | 5.3 | 7.5 | 3.5 |
| 118.9 to 121.5 | 0.3 | 1.1 | 3.4 | 7.4 | 9.5 | 4.6 |
| 121.5 to 124.1 | 0.5 | 1.5 | 4.5 | 9.4 | 11.9 | 5.9 |
| 142.2 to 144.8 | 0.1 | 0.8 | 1.4 | 3.9 | 4.7 | 2.3 |
| 144.8 to 147.4 | 0.1 | 1.2 | 1.8 | 5.3 | 6.1 | 3.1 |
| 147.4 to 150.0 | 0.2 | 1.9 | 2.6 | 7.8 | 10.5 | 4.9 |
| 150.0 to 152.6 | 0.2 | 2.1 | 2.5 | 7.2 | 9.9 | 4.7 |
| 152.6 to 155.1 | 0.2 | 2.1 | 3.0 | 8.4 | 10.3 | 5.1 |
| 155.1 to 157.7 | 0.1 | 1.3 | 1.3 | 4.5 | 5.9 | 2.8 |
| 157.7 to 160.3 | 0.1 | 0.9 | 0.9 | 2.6 | 3.9 | 1.8 |
| 160.3 to 162.9 | 0.0 | 0.5 | 0.5 | 1.2 | 2.6 | 1.0 |
| 162.9 to 165.5 | 0.1 | 1.3 | 1.6 | 4.5 | 5.9 | 2.9 |
| 165.5 to 168.1 | 0.1 | 1.2 | 1.5 | 4.4 | 5.6 | 2.8 |
| 168.1 to 170.6 | 0.1 | 1.4 | 1.5 | 4.3 | 6.1 | 2.9 |
| 170.6 to 173.2 | 0.0 | 0.8 | 1.0 | 2.8 | 3.7 | 1.8 |
| 173.2 to 175.8 | 0.0 | 0.5 | 0.6 | 1.3 | 2.1 | 1.0 |
| 175.8 to 178.4 | 0.1 | 1.0 | 1.5 | 3.4 | 5.3 | 2.5 |
| 178.4 to 181.0 | 0.1 | 1.4 | 2.0 | 4.6 | 6.7 | 3.2 |
| 181.0 to 183.6 | 0.1 | 1.1 | 1.4 | 4.0 | 5.8 | 2.7 |
| 183.6 to 186.2 | 0.1 | 0.8 | 1.0 | 2.9 | 3.8 | 1.9 |
| 186.2 to 188.7 | 0.0 | 0.4 | 0.5 | 1.1 | 1.7 | 0.8 |
| 188.7 to 191.3 | 0.0 | 0.2 | 0.3 | 1.0 | 1.1 | 0.6 |
| 191.3 to 193.9 | 0.0 | 0.2 | 0.2 | 0.4 | 1.1 | 0.4 |
| 193.9 to 196.5 | 0.0 | 0.1 | 0.1 | 0.2 | 0.4 | 0.2 |
| 196.5 to 199.1 | 0.0 | 0.0 | 0.0 | 0.0 | 0.0 | 0.0 |

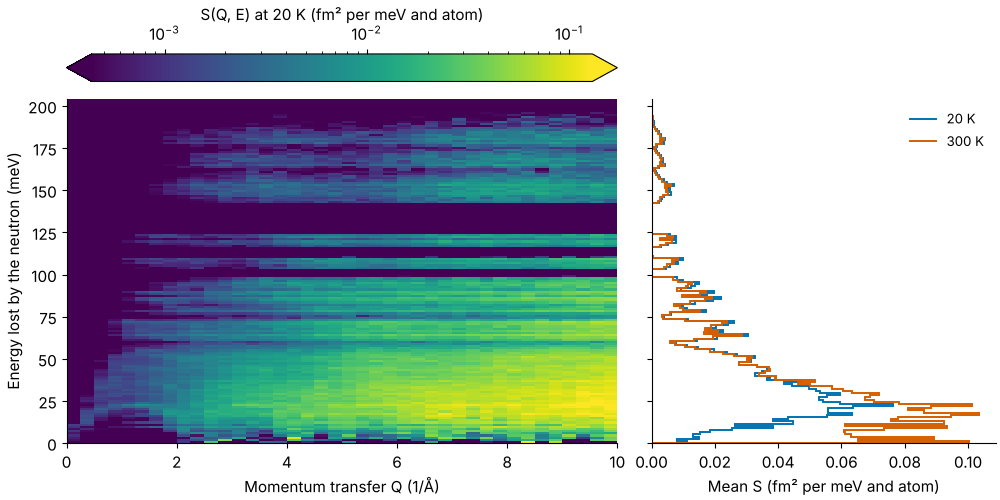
The coherent one-phonon scattering by a powder of S17 at 20 K (left, on a logarithmic scale), and its mean over Q from 2 to 10 1/Å at two temperatures (right). The speckle comes from sampling 100 vectors in each shell of Q.

These are the peaks of the mean spectrum at 20 K. A peak is a bin, 1.29 meV wide, that stands over three combined standard errors above the dip between it and any higher one. The search starts after the first bin that lies wholly above 0.1 THz, and at most the ten highest are listed.

| Energy (meV) | THz | S (fm² per meV and atom) | Standard error of S over ten batches of directions |
| --- | --- | --- | --- |
| 9.7 | 2.34 | 0.0382 | ±0.0019 |
| 17.5 | 4.22 | 0.0633 | ±0.0021 |
| 22.6 | 5.47 | 0.0761 | ±0.0015 |
| 29.1 | 7.03 | 0.0594 | ±0.0014 |
| 36.8 | 8.91 | 0.0476 | ±0.0008 |
| 44.6 | 10.78 | 0.0365 | ±0.0005 |
| 51.1 | 12.35 | 0.0326 | ±0.0007 |
| 64.0 | 15.47 | 0.0305 | ±0.0007 |
| 66.6 | 16.10 | 0.0227 | ±0.0004 |
| 71.8 | 17.35 | 0.0260 | ±0.0006 |

### Limits

As a test, six supercells were drawn from the harmonic phonons' own distribution of displacements, with zero-point motion. This is the rms force that the harmonic constants miss in them, as a share of the whole, at the first of 100, 300 and 600 K where it passes 40%. The test's supercell is smaller than the phonons', and has harmonic constants of its own. A large share need not shift an element's mean frequency much.

| T (K) | All atoms of S17 | B | O | Mg | Ga |
| --- | --- | --- | --- | --- | --- |
| 600 | 76% | 24% | 76% | 33% | 94% |

The bars cover the sampling alone. Incoherent scattering, absorption, scattering by several phonons and the modes' widths are left out, as is which Q and E an instrument can reach. In S17 76% of the rms force at 600 K isn't harmonic, so its values at that temperature and above are rough. No separate long-range electric term is added to the phonons, so the splitting of longitudinal from transverse optical modes is missing at Γ and rough near it. Neutrons are strongly absorbed by natural B, and that absorption is left out.

## Powder patterns and thermal motion of polymorph S17

DFT here is VASP in r²SCAN+rVV10.

The phonons here are calculated in the learned interatomic potential that was used for the structure search.

A powder pattern is how a laboratory would recognise the phase. The lines' places follow from the cell by Bragg's law, λ = 2d sin θ, and their strengths from the structure factor F = Σ f·exp(−2π² g·U·g)·exp(2πi g·r), summed over the atoms. Here g is the reciprocal vector of length 1/d, r an atom's place, U its tensor of mean square displacements, and f its scattering strength. For X-rays f starts at the atomic number and falls with sin θ/λ, and for neutrons it's a fixed length, which doesn't grow with the atomic number. Both come from standard tables for neutral, natural atoms. The wavelength is set to λ = 1.5406 Å (copper Kα₁) throughout.

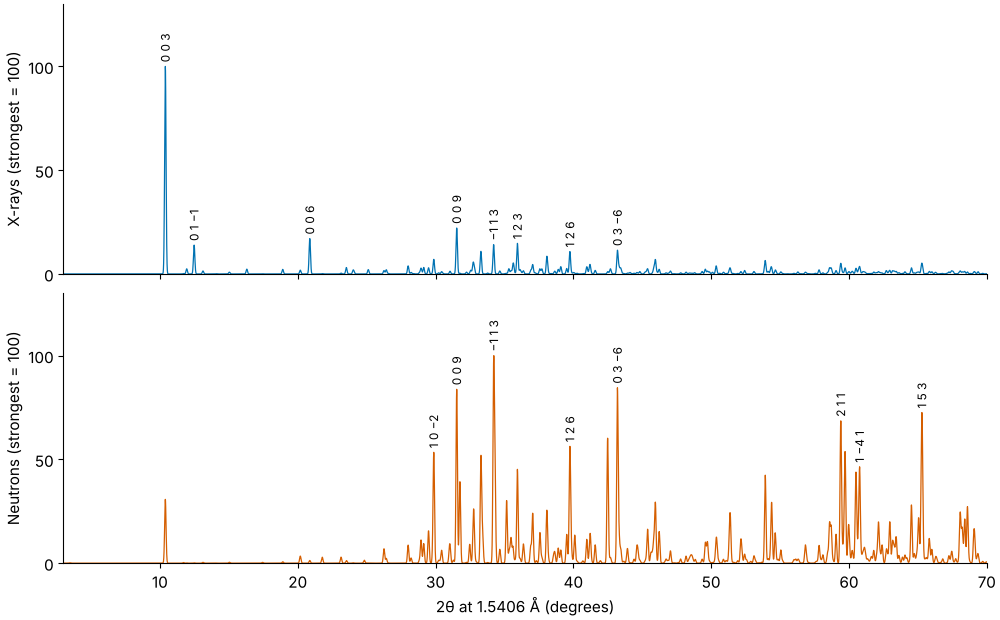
The calculated powder pattern of S17, for X-rays (top) and neutrons (bottom). Lines are given a full width of 0.12°, and some strong peaks are labelled, in the conventional cell of S17, by the reflection that adds the most at their top.

### Polymorph S17

DFT's static cell, in P-1, has a = 3.097, b = 7.605 and c = 25.500 Å, with α = 85.2°, β = 87.7° and γ = 82.5°. The thermal strain comes from the learned potential's phonons in twelve strained cells. To first order it is the elastic compliance times Σ E·γ/V, where E is a mode's energy with its zero-point part, γ its Grüneisen tensor and V the volume. At 300 K that gives 0.74%, 0.37% and 0.45% along a, b and c. The cell then has a = 3.120, b = 7.633 and c = 25.614 Å, with α = 85.1°, β = 87.8° and γ = 82.8°, which is 1.6% larger in volume. The fractional coordinates are left as DFT's.

#### Thermal motion

An atom of mass m has U = Σ E·e·e*/(m·ω²), averaged over the mesh's wave vectors and summed over the branches, where E is a mode's energy with its zero-point part and e the atom's part of its eigenvector. These come from the learned potential's harmonic phonons, on a mesh of 18×8×2. A finite mesh misses a little of the longest waves' motion. At 300 K the distinct sites have the following, in Å², with B = 8π²U for the mean.

| Element and Wyckoff letter | x | y | z | Least U | Middle | Greatest | Mean U | B |
| --- | --- | --- | --- | --- | --- | --- | --- | --- |
| B i | 0.6809 | 0.2168 | 0.5689 | 0.0038 | 0.0046 | 0.0076 | 0.0053 | 0.42 |
| B i | 0.1966 | 0.4635 | 0.4279 | 0.0038 | 0.0049 | 0.0064 | 0.0051 | 0.40 |
| B i | 0.1102 | 0.9449 | 0.2367 | 0.0038 | 0.0049 | 0.0076 | 0.0054 | 0.43 |
| B i | 0.6574 | 0.7660 | 0.0961 | 0.0036 | 0.0046 | 0.0079 | 0.0054 | 0.42 |
| B i | 0.2343 | 0.2655 | 0.2363 | 0.0037 | 0.0047 | 0.0065 | 0.0050 | 0.39 |
| B i | 0.8056 | 0.0922 | 0.0953 | 0.0037 | 0.0048 | 0.0065 | 0.0050 | 0.39 |
| O i | 0.6035 | 0.1895 | 0.6239 | 0.0039 | 0.0042 | 0.0106 | 0.0062 | 0.49 |
| O i | 0.1377 | 0.4814 | 0.3729 | 0.0042 | 0.0044 | 0.0080 | 0.0055 | 0.44 |
| O i | 0.2716 | 0.6141 | 0.4513 | 0.0038 | 0.0050 | 0.0189 | 0.0093 | 0.73 |
| O i | 0.7089 | 0.0768 | 0.5390 | 0.0038 | 0.0055 | 0.0091 | 0.0061 | 0.48 |
| O i | 0.2374 | 0.8651 | 0.6252 | 0.0043 | 0.0046 | 0.0053 | 0.0047 | 0.37 |
| O i | 0.1965 | 0.3033 | 0.4530 | 0.0037 | 0.0072 | 0.0075 | 0.0061 | 0.48 |
| O i | 0.0038 | 0.9337 | 0.2921 | 0.0039 | 0.0043 | 0.0104 | 0.0062 | 0.49 |
| O i | 0.5942 | 0.7662 | 0.0418 | 0.0039 | 0.0044 | 0.0214 | 0.0099 | 0.78 |
| O i | 0.7083 | 0.9265 | 0.1155 | 0.0036 | 0.0055 | 0.0162 | 0.0084 | 0.67 |
| O i | 0.1243 | 0.7980 | 0.2119 | 0.0038 | 0.0072 | 0.0076 | 0.0062 | 0.49 |
| O i | 0.2686 | 0.2637 | 0.2910 | 0.0040 | 0.0045 | 0.0078 | 0.0054 | 0.43 |
| O i | 0.9261 | 0.1058 | 0.0406 | 0.0042 | 0.0043 | 0.0071 | 0.0052 | 0.41 |
| O i | 0.7732 | 0.2377 | 0.1210 | 0.0038 | 0.0069 | 0.0076 | 0.0061 | 0.48 |
| O i | 0.2093 | 0.1069 | 0.2149 | 0.0038 | 0.0052 | 0.0180 | 0.0090 | 0.71 |
| O i | 0.6493 | 0.6052 | 0.2909 | 0.0043 | 0.0046 | 0.0054 | 0.0047 | 0.37 |
| O i | 0.2572 | 0.4374 | 0.0401 | 0.0042 | 0.0046 | 0.0066 | 0.0051 | 0.41 |
| O i | 0.6788 | 0.6128 | 0.1275 | 0.0035 | 0.0054 | 0.0086 | 0.0058 | 0.46 |
| O i | 0.2207 | 0.4210 | 0.2059 | 0.0036 | 0.0056 | 0.0087 | 0.0060 | 0.47 |
| Mg i | 0.2957 | 0.6291 | 0.6673 | 0.0035 | 0.0053 | 0.0067 | 0.0052 | 0.41 |
| Mg i | 0.2553 | 0.8688 | 0.5426 | 0.0048 | 0.0063 | 0.0064 | 0.0058 | 0.46 |
| Mg i | 0.6749 | 0.6255 | 0.2087 | 0.0047 | 0.0060 | 0.0066 | 0.0058 | 0.46 |
| Mg i | 0.2258 | 0.4099 | 0.1239 | 0.0050 | 0.0060 | 0.0065 | 0.0058 | 0.46 |
| Mg d | 0.5000 | 0.0000 | 0.0000 | 0.0034 | 0.0050 | 0.0087 | 0.0057 | 0.45 |
| Ga i | 0.6985 | 0.9496 | 0.6567 | 0.0030 | 0.0043 | 0.0055 | 0.0043 | 0.34 |
| Ga i | 0.1118 | 0.6911 | 0.3224 | 0.0030 | 0.0043 | 0.0055 | 0.0043 | 0.34 |
| Ga i | 0.8052 | 0.3427 | 0.0051 | 0.0029 | 0.0045 | 0.0106 | 0.0060 | 0.47 |

| T (K) | Mean U of B | Mean U of O | Mean U of Mg | Mean U of Ga |
| --- | --- | --- | --- | --- |
| 0 | 0.0026 | 0.0029 | 0.0025 | 0.0014 |
| 100 | 0.0031 | 0.0035 | 0.0030 | 0.0020 |
| 200 | 0.0040 | 0.0048 | 0.0042 | 0.0034 |
| 300 | 0.0052 | 0.0065 | 0.0057 | 0.0048 |
| 400 | 0.0064 | 0.0082 | 0.0072 | 0.0064 |
| 600 | 0.0090 | 0.0118 | 0.0105 | 0.0094 |
| 900 | 0.0130 | 0.0174 | 0.0156 | 0.0140 |

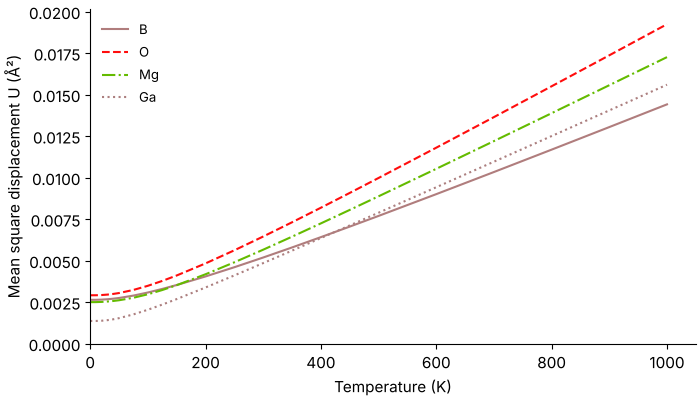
The harmonic mean square displacement along one direction in S17, averaged over directions and over each element's atoms. What remains at 0 K is zero-point motion.

#### The strongest X-ray line, worked through

For 0 0 3, d = 8.5038 Å, so 2θ = 10.39° and sin θ/λ = 0.0588 per Å. Each element's sum is over its atoms in the calculated cell of 63, and holds their phases and thermal factors.

| Element | f (electrons) | Sum, real part | Imaginary part |
| --- | --- | --- | --- |
| B | 4.63 | −2.889 | 0.000 |
| O | 7.72 | 0.888 | 0.000 |
| Mg | 11.35 | −1.176 | 0.000 |
| Ga | 30.08 | 5.903 | 0.000 |

Adding f times each sum gives |F| = 157.7 electrons. The line's strength is |F|² times the number of equivalent reflections, 2, times the Lorentz and polarisation factor (1 + cos²2θ)/(sin²θ·cos θ) = 240.8. Neutrons have the same form without the factor 1 + cos²2θ.

#### Lines

From 2θ = 3.1° to 70°, 273 distinct reflections reach 1% of the strongest for X-rays or for neutrons. These are the 150 strongest. Reflections that overlap are listed apart.

| h k l | d (Å) | 2θ (°) | Equivalents | X-ray F (electrons) | X-ray strength (strongest = 100) | Neutron F (fm) | Neutron strength (strongest = 100) |
| --- | --- | --- | --- | --- | --- | --- | --- |
| 0 0 3 | 8.5038 | 10.39 | 2 | 157.7 | 100.0 | 26.5 | 35.7 |
| 0 1 −1 | 7.0845 | 12.48 | 2 | 70.8 | 13.9 | 2.3 | 0.2 |
| 0 1 5 | 4.3954 | 20.19 | 2 | 41.8 | 1.8 | 17.0 | 4.0 |
| 0 0 6 | 4.2519 | 20.88 | 2 | 132.6 | 17.0 | 10.8 | 1.5 |
| 0 1 −5 | 4.0771 | 21.78 | 2 | 13.9 | 0.2 | 16.8 | 3.3 |
| 0 1 6 | 3.8398 | 23.15 | 2 | 22.4 | 0.4 | 17.9 | 3.4 |
| 0 1 7 | 3.3911 | 26.26 | 2 | 52.0 | 1.6 | 31.3 | 8.0 |
| 0 1 −7 | 3.1828 | 28.01 | 2 | 86.1 | 3.9 | 37.2 | 10.1 |
| 1 0 1 | 3.0820 | 28.95 | 2 | 75.6 | 2.8 | 43.4 | 12.9 |
| 1 0 −1 | 3.0618 | 29.14 | 2 | 80.7 | 3.1 | 40.3 | 11.0 |
| 0 1 8 | 3.0266 | 29.49 | 2 | 2.1 | 0.0 | 25.0 | 4.1 |
| 1 0 2 | 3.0263 | 29.49 | 2 | 79.5 | 3.0 | 46.0 | 14.0 |
| 1 1 1 | 2.9943 | 29.81 | 2 | 8.5 | 0.0 | 24.4 | 3.8 |
| 1 0 −2 | 2.9884 | 29.87 | 2 | 123.1 | 6.9 | 96.3 | 59.8 |
| 1 0 3 | 2.9339 | 30.44 | 2 | 50.1 | 1.1 | 33.8 | 7.1 |
| 1 0 −3 | 2.8825 | 31.00 | 2 | 6.4 | 0.0 | 27.4 | 4.5 |
| 1 1 3 | 2.8778 | 31.05 | 2 | 44.3 | 0.8 | 33.7 | 6.8 |
| 0 0 9 | 2.8346 | 31.54 | 2 | 233.6 | 22.1 | 129.3 | 97.3 |
| 1 0 4 | 2.8146 | 31.77 | 2 | 29.5 | 0.3 | 89.1 | 45.6 |
| 1 0 −4 | 2.7545 | 32.48 | 2 | 24.2 | 0.2 | 43.6 | 10.5 |
| −1 1 1 | 2.7335 | 32.73 | 2 | 72.8 | 2.0 | 42.5 | 9.8 |
| 1 −1 1 | 2.7306 | 32.77 | 2 | 16.2 | 0.1 | 55.0 | 16.4 |
| 0 1 9 | 2.7273 | 32.81 | 2 | 81.6 | 2.5 | 34.7 | 6.5 |
| −1 1 2 | 2.6890 | 33.29 | 2 | 173.7 | 10.9 | 103.8 | 56.7 |
| 1 −1 2 | 2.6835 | 33.36 | 2 | 4.5 | 0.0 | 38.7 | 7.8 |
| 1 0 5 | 2.6787 | 33.42 | 2 | 10.6 | 0.0 | 47.9 | 12.0 |
| −1 1 3 | 2.6186 | 34.21 | 2 | 203.0 | 14.0 | 141.4 | 100.0 |
| 1 0 −5 | 2.6142 | 34.27 | 2 | 27.4 | 0.3 | 61.7 | 19.0 |
| 1 −1 3 | 2.6109 | 34.32 | 2 | 3.0 | 0.0 | 82.4 | 33.7 |
| 0 1 −9 | 2.5858 | 34.66 | 2 | 65.7 | 1.4 | 39.9 | 7.8 |
| 1 2 0 | 2.5505 | 35.16 | 2 | 25.1 | 0.2 | 85.6 | 34.9 |
| 0 2 8 | 2.5393 | 35.32 | 2 | 87.5 | 2.4 | 28.0 | 3.7 |
| 1 0 6 | 2.5353 | 35.38 | 2 | 5.4 | 0.0 | 31.1 | 4.5 |
| −1 1 4 | 2.5282 | 35.48 | 2 | 67.3 | 1.4 | 53.5 | 13.4 |
| 1 −1 4 | 2.5190 | 35.61 | 2 | 52.4 | 0.9 | 34.3 | 5.5 |
| 0 3 0 | 2.5163 | 35.65 | 2 | 115.6 | 4.2 | 14.8 | 1.0 |
| 1 2 3 | 2.4967 | 35.94 | 2 | 219.6 | 14.7 | 107.2 | 52.5 |
| 0 3 3 | 2.4678 | 36.38 | 2 | 64.4 | 1.2 | 39.9 | 7.1 |
| 1 2 4 | 2.4339 | 36.90 | 2 | 61.4 | 1.1 | 41.7 | 7.6 |
| −1 1 5 | 2.4244 | 37.05 | 2 | 124.9 | 4.5 | 80.0 | 27.6 |
| 1 2 −3 | 2.3927 | 37.56 | 2 | 85.0 | 2.0 | 34.5 | 5.0 |
| 1 0 7 | 2.3915 | 37.58 | 2 | 41.7 | 0.5 | 54.0 | 12.3 |
| 1 1 −6 | 2.3833 | 37.71 | 2 | 84.5 | 2.0 | 27.5 | 3.2 |
| 0 3 −3 | 2.3615 | 38.08 | 2 | 161.5 | 7.0 | 84.0 | 29.0 |
| 0 3 5 | 2.3328 | 38.56 | 2 | 25.1 | 0.2 | 30.4 | 3.7 |
| 1 0 −7 | 2.3275 | 38.65 | 2 | 70.9 | 1.3 | 37.5 | 5.6 |
| −1 1 6 | 2.3132 | 38.90 | 2 | 92.6 | 2.2 | 46.1 | 8.4 |
| 1 −1 6 | 2.3026 | 39.09 | 2 | 117.4 | 3.5 | 43.1 | 7.3 |
| 0 3 −4 | 2.2787 | 39.52 | 2 | 103.0 | 2.6 | 64.7 | 16.1 |
| 1 2 6 | 2.2658 | 39.75 | 2 | 208.0 | 10.6 | 127.1 | 61.4 |
| 1 −2 0 | 2.2615 | 39.83 | 2 | 26.6 | 0.2 | 47.5 | 8.5 |
| 0 3 6 | 2.2466 | 40.10 | 2 | 28.1 | 0.2 | 62.6 | 14.7 |
| −1 2 3 | 2.2011 | 40.97 | 2 | 115.6 | 3.1 | 58.7 | 12.4 |
| 1 0 −8 | 2.1909 | 41.17 | 2 | 86.2 | 1.7 | 34.7 | 4.3 |
| 1 −1 7 | 2.1888 | 41.21 | 2 | 95.8 | 2.1 | 29.5 | 3.1 |
| 0 3 −5 | 2.1877 | 41.23 | 2 | 78.4 | 1.4 | 55.9 | 11.1 |
| 1 −2 3 | 2.1703 | 41.58 | 2 | 70.8 | 1.1 | 45.4 | 7.2 |
| 0 0 12 | 2.1260 | 42.49 | 2 | 71.0 | 1.1 | 143.6 | 69.7 |
| 0 3 −6 | 2.0926 | 43.20 | 2 | 231.1 | 10.8 | 171.5 | 96.6 |
| 1 3 1 | 2.0882 | 43.29 | 2 | 66.7 | 0.9 | 40.1 | 5.3 |
| −1 1 8 | 2.0869 | 43.32 | 2 | 105.3 | 2.2 | 54.1 | 9.6 |
| 1 3 2 | 2.0819 | 43.43 | 2 | 108.1 | 2.3 | 41.8 | 5.7 |
| 1 3 −1 | 2.0595 | 43.93 | 2 | 6.1 | 0.0 | 47.1 | 7.1 |
| 1 3 4 | 2.0297 | 44.61 | 2 | 58.2 | 0.6 | 51.4 | 8.2 |
| 1 3 −2 | 2.0262 | 44.69 | 2 | 33.1 | 0.2 | 42.6 | 5.6 |
| 0 3 −7 | 1.9966 | 45.39 | 2 | 115.0 | 2.4 | 77.6 | 18.1 |
| 1 3 5 | 1.9867 | 45.63 | 2 | 1.7 | 0.0 | 42.8 | 5.5 |
| 1 3 −3 | 1.9823 | 45.73 | 2 | 43.6 | 0.3 | 40.8 | 5.0 |
| −1 1 9 | 1.9780 | 45.84 | 2 | 121.5 | 2.6 | 62.7 | 11.6 |
| 1 2 9 | 1.9734 | 45.95 | 2 | 195.0 | 6.7 | 105.8 | 33.0 |
| 0 3 9 | 1.9622 | 46.23 | 2 | 112.8 | 2.2 | 77.8 | 17.7 |
| 1 3 −4 | 1.9300 | 47.05 | 2 | 91.0 | 1.4 | 49.2 | 6.8 |
| 0 4 0 | 1.8872 | 48.18 | 2 | 70.8 | 0.8 | 36.0 | 3.5 |
| −1 3 2 | 1.8373 | 49.57 | 2 | 123.5 | 2.3 | 63.5 | 10.5 |
| 1 −3 1 | 1.8347 | 49.65 | 2 | 12.0 | 0.0 | 35.3 | 3.2 |
| 1 0 −11 | 1.8318 | 49.73 | 2 | 94.9 | 1.3 | 65.2 | 11.0 |
| 0 3 −9 | 1.8105 | 50.36 | 2 | 154.8 | 3.4 | 51.9 | 6.8 |
| 1 3 −6 | 1.8089 | 50.41 | 2 | 62.4 | 0.6 | 57.1 | 8.2 |
| 0 4 6 | 1.7791 | 51.31 | 2 | 87.7 | 1.1 | 59.7 | 8.7 |
| −1 1 11 | 1.7768 | 51.39 | 2 | 126.5 | 2.2 | 97.8 | 23.3 |
| 1 −3 4 | 1.7525 | 52.15 | 2 | 91.8 | 1.1 | 70.4 | 11.8 |
| 1 3 9 | 1.7500 | 52.23 | 2 | 31.7 | 0.1 | 46.4 | 5.1 |
| 0 3 −10 | 1.7232 | 53.11 | 2 | 95.2 | 1.2 | 41.6 | 4.0 |
| 1 2 12 | 1.6989 | 53.93 | 2 | 221.0 | 6.0 | 146.7 | 48.6 |
| −1 1 12 | 1.6856 | 54.39 | 2 | 116.1 | 1.6 | 109.6 | 26.7 |
| 1 0 13 | 1.6782 | 54.64 | 2 | 53.5 | 0.3 | 69.8 | 10.8 |
| 1 3 −8 | 1.6782 | 54.65 | 2 | 78.4 | 0.7 | 52.1 | 6.0 |
| 1 −3 6 | 1.6667 | 55.05 | 2 | 92.3 | 1.0 | 57.7 | 7.3 |
| 1 3 11 | 1.6189 | 56.82 | 2 | 72.3 | 0.6 | 64.9 | 8.8 |
| 1 2 13 | 1.6169 | 56.90 | 2 | 51.6 | 0.3 | 42.7 | 3.8 |
| 1 −1 13 | 1.5932 | 57.83 | 2 | 136.3 | 1.9 | 68.5 | 9.5 |
| 0 1 16 | 1.5862 | 58.11 | 2 | 71.4 | 0.5 | 47.9 | 4.6 |
| −1 3 9 | 1.5776 | 58.45 | 2 | 81.6 | 0.7 | 52.7 | 5.5 |
| 1 2 −12 | 1.5743 | 58.59 | 2 | 166.5 | 2.8 | 104.5 | 21.6 |
| −1 2 12 | 1.5714 | 58.71 | 2 | 163.8 | 2.7 | 99.7 | 19.6 |
| 0 3 −12 | 1.5628 | 59.06 | 2 | 127.4 | 1.6 | 90.9 | 16.2 |
| 1 3 12 | 1.5548 | 59.40 | 2 | 70.3 | 0.5 | 67.2 | 8.8 |
| 2 1 1 | 1.5548 | 59.40 | 2 | 201.2 | 4.0 | 179.0 | 62.2 |
| 2 1 0 | 1.5535 | 59.45 | 2 | 103.5 | 1.1 | 86.3 | 14.4 |
| 2 1 2 | 1.5503 | 59.59 | 2 | 62.5 | 0.4 | 57.3 | 6.3 |
| 1 3 −10 | 1.5489 | 59.64 | 2 | 7.2 | 0.0 | 60.0 | 6.9 |
| 2 0 0 | 1.5472 | 59.72 | 2 | 163.2 | 2.6 | 169.2 | 55.1 |
| 2 0 1 | 1.5469 | 59.73 | 2 | 55.3 | 0.3 | 49.2 | 4.7 |
| 2 0 −1 | 1.5418 | 59.95 | 2 | 67.4 | 0.4 | 84.5 | 13.7 |
| 2 1 3 | 1.5403 | 60.01 | 2 | 88.6 | 0.8 | 66.5 | 8.4 |
| 0 1 −16 | 1.5352 | 60.23 | 2 | 84.7 | 0.7 | 50.5 | 4.8 |
| 2 0 3 | 1.5296 | 60.47 | 2 | 24.5 | 0.1 | 75.0 | 10.6 |
| −1 4 2 | 1.5288 | 60.51 | 2 | 164.4 | 2.6 | 142.9 | 38.5 |
| 1 −2 12 | 1.5275 | 60.57 | 2 | 33.0 | 0.1 | 56.3 | 6.0 |
| 2 1 4 | 1.5249 | 60.68 | 2 | 121.1 | 1.4 | 79.9 | 12.0 |
| 1 −4 1 | 1.5228 | 60.77 | 2 | 186.7 | 3.3 | 164.8 | 50.9 |
| −1 4 3 | 1.5199 | 60.90 | 2 | 52.0 | 0.3 | 42.0 | 3.3 |
| 1 1 15 | 1.5176 | 61.01 | 2 | 84.7 | 0.7 | 42.7 | 3.4 |
| 1 −1 14 | 1.5152 | 61.11 | 2 | 74.7 | 0.5 | 52.8 | 5.2 |
| 0 5 −1 | 1.5000 | 61.80 | 2 | 83.6 | 0.6 | 48.9 | 4.4 |
| 0 1 17 | 1.4952 | 62.02 | 2 | 49.4 | 0.2 | 44.0 | 3.5 |
| 1 3 13 | 1.4926 | 62.14 | 2 | 103.0 | 0.9 | 107.4 | 20.9 |
| 0 3 −13 | 1.4901 | 62.25 | 2 | 63.2 | 0.4 | 51.7 | 4.8 |
| 1 3 −11 | 1.4869 | 62.40 | 2 | 22.3 | 0.0 | 71.0 | 9.1 |
| 0 5 5 | 1.4807 | 62.70 | 2 | 88.3 | 0.7 | 49.4 | 4.4 |
| 2 −1 1 | 1.4790 | 62.78 | 2 | 32.0 | 0.1 | 46.0 | 3.8 |
| −1 3 11 | 1.4751 | 62.96 | 2 | 136.9 | 1.6 | 112.7 | 22.6 |
| 1 −4 4 | 1.4708 | 63.16 | 2 | 128.0 | 1.4 | 78.2 | 10.8 |
| 1 2 15 | 1.4684 | 63.28 | 2 | 85.8 | 0.6 | 56.5 | 5.6 |
| 1 −3 10 | 1.4655 | 63.42 | 2 | 45.5 | 0.2 | 68.4 | 8.2 |
| 0 3 15 | 1.4651 | 63.44 | 2 | 95.0 | 0.8 | 52.7 | 4.9 |
| −2 1 3 | 1.4560 | 63.88 | 2 | 56.1 | 0.3 | 44.0 | 3.4 |
| 2 1 7 | 1.4524 | 64.06 | 2 | 111.1 | 1.0 | 50.5 | 4.4 |
| 1 1 −15 | 1.4430 | 64.53 | 2 | 109.1 | 1.0 | 49.7 | 4.2 |
| 1 −1 15 | 1.4429 | 64.53 | 2 | 145.9 | 1.7 | 126.4 | 27.4 |
| 0 2 17 | 1.4349 | 64.94 | 2 | 90.1 | 0.7 | 52.5 | 4.7 |
| 1 3 14 | 1.4328 | 65.05 | 2 | 57.9 | 0.3 | 96.0 | 15.6 |
| 1 5 2 | 1.4326 | 65.05 | 2 | 65.7 | 0.3 | 60.3 | 6.2 |
| 1 5 3 | 1.4285 | 65.26 | 2 | 205.0 | 3.4 | 179.5 | 54.4 |
| 1 3 −12 | 1.4273 | 65.32 | 2 | 13.7 | 0.0 | 47.8 | 3.9 |
| 1 5 0 | 1.4273 | 65.33 | 2 | 190.3 | 2.9 | 161.2 | 43.8 |
| −2 1 5 | 1.4179 | 65.81 | 2 | 67.1 | 0.4 | 64.3 | 6.9 |
| 0 0 18 | 1.4173 | 65.84 | 2 | 95.7 | 0.7 | 60.3 | 6.1 |
| 0 1 18 | 1.4139 | 66.03 | 2 | 92.1 | 0.7 | 51.3 | 4.4 |
| 1 5 6 | 1.3910 | 67.25 | 2 | 111.3 | 0.9 | 49.6 | 4.0 |
| 2 −1 7 | 1.3767 | 68.05 | 2 | 54.0 | 0.2 | 63.2 | 6.4 |
| 1 −1 16 | 1.3761 | 68.08 | 2 | 120.2 | 1.1 | 114.3 | 20.8 |
| 2 0 9 | 1.3740 | 68.20 | 2 | 60.6 | 0.3 | 85.6 | 11.6 |
| 0 1 −18 | 1.3730 | 68.26 | 2 | 87.2 | 0.6 | 67.8 | 7.3 |
| 1 3 −13 | 1.3704 | 68.40 | 2 | 121.8 | 1.1 | 123.1 | 24.0 |
| 1 2 −15 | 1.3671 | 68.59 | 2 | 103.7 | 0.8 | 120.7 | 23.0 |
| −2 2 2 | 1.3668 | 68.61 | 2 | 11.4 | 0.0 | 65.0 | 6.7 |
| 0 3 −15 | 1.3590 | 69.05 | 2 | 101.1 | 0.7 | 91.6 | 13.1 |
| 0 4 −12 | 1.3579 | 69.12 | 2 | 90.6 | 0.6 | 81.5 | 10.4 |
| 2 1 10 | 1.3537 | 69.37 | 2 | 122.6 | 1.1 | 53.1 | 4.4 |

### Limits

As a test, six supercells were drawn from the harmonic phonons' own distribution of displacements, with zero-point motion. This is the rms force that the harmonic constants miss in them, as a share of the whole, at the first of 100, 300 and 600 K where it passes 40%. The test's supercell is smaller than the phonons', and has harmonic constants of its own. A large share need not shift an element's mean frequency much.

| T (K) | All atoms of S17 | B | O | Mg | Ga |
| --- | --- | --- | --- | --- | --- |
| 600 | 76% | 24% | 76% | 33% | 94% |

Texture, absorption, anomalous scattering and diffuse scattering are left out. Neutrons are strongly absorbed by natural B, and that absorption is left out. In S17 76% of the rms force at 600 K isn't harmonic, so its values at that temperature and above are rough. No separate long-range electric term is added to the phonons, so the splitting of longitudinal from transverse optical modes is missing at Γ and rough near it.

## Local structure and the atoms' vibrations of polymorph S17

The phonons here are calculated in the learned interatomic potential that was used for the structure search.

Total scattering and X-ray absorption fine structure see distances between atoms, blurred by vibration. Neighbours tend to move together, so the blur is less than their separate motions would give. For two atoms joined by the unit vector d, the mean square relative displacement is σ² = d·U₁·d + d·U₂·d − 2⟨(d·u₁)(d·u₂)⟩, where U is an atom's own mean square displacement and the last term is summed over all the phonons with their phases.

### Polymorph S17

The phonons are the learned potential's, from a supercell of 3465 atoms and a mesh of 18×8×2 wave vectors. Distances are those of its static structure, with no thermal expansion.

#### Near contacts

Each row is a set of contacts that symmetry makes equal, in the first shell of its two elements. Two elements are listed if their shortest distance is within 1.25 times the larger of their nearest-neighbour distances. A shell ends at the widest gap in their distances that begins within 1.35 times the shortest. σ² is in Å². The last column is the share of the two atoms' separate motion at 300 K that their moving together removes.

| Pair | Length (Å) | In the primitive cell | σ² at 20 K | σ² at 100 K | σ² at 200 K | σ² at 300 K | σ² at 450 K | σ² at 600 K | Correlation |
| --- | --- | --- | --- | --- | --- | --- | --- | --- | --- |
| B–O | 1.325 | 2 | 0.0019 | 0.0019 | 0.0019 | 0.0019 | 0.0020 | 0.0021 | 76% |
| B–O | 1.326 | 2 | 0.0019 | 0.0019 | 0.0019 | 0.0019 | 0.0020 | 0.0021 | 77% |
| B–O | 1.329 | 2 | 0.0019 | 0.0019 | 0.0019 | 0.0019 | 0.0020 | 0.0021 | 75% |
| B–O | 1.354 | 2 | 0.0020 | 0.0020 | 0.0020 | 0.0021 | 0.0022 | 0.0023 | 73% |
| B–O | 1.354 | 2 | 0.0020 | 0.0020 | 0.0021 | 0.0021 | 0.0022 | 0.0023 | 71% |
| B–O | 1.356 | 2 | 0.0020 | 0.0020 | 0.0021 | 0.0021 | 0.0022 | 0.0023 | 72% |
| B–O | 1.368 | 2 | 0.0021 | 0.0021 | 0.0021 | 0.0021 | 0.0022 | 0.0024 | 74% |
| B–O | 1.374 | 2 | 0.0021 | 0.0021 | 0.0021 | 0.0021 | 0.0023 | 0.0024 | 73% |
| B–O | 1.377 | 2 | 0.0021 | 0.0021 | 0.0021 | 0.0022 | 0.0023 | 0.0025 | 75% |
| B–O | 1.383 | 2 | 0.0022 | 0.0022 | 0.0022 | 0.0022 | 0.0024 | 0.0026 | 71% |
| B–O | 1.384 | 2 | 0.0022 | 0.0022 | 0.0022 | 0.0022 | 0.0023 | 0.0025 | 74% |
| B–O | 1.386 | 2 | 0.0022 | 0.0022 | 0.0022 | 0.0023 | 0.0024 | 0.0026 | 73% |
| B–O | 1.400 | 2 | 0.0023 | 0.0023 | 0.0024 | 0.0025 | 0.0026 | 0.0029 | 71% |
| B–O | 1.401 | 2 | 0.0023 | 0.0023 | 0.0023 | 0.0024 | 0.0025 | 0.0027 | 72% |
| B–O | 1.407 | 2 | 0.0024 | 0.0024 | 0.0024 | 0.0024 | 0.0026 | 0.0029 | 74% |
| B–O | 1.413 | 2 | 0.0024 | 0.0024 | 0.0024 | 0.0024 | 0.0026 | 0.0029 | 73% |
| B–O | 1.425 | 2 | 0.0025 | 0.0025 | 0.0025 | 0.0026 | 0.0028 | 0.0031 | 75% |
| B–O | 1.428 | 2 | 0.0025 | 0.0025 | 0.0025 | 0.0026 | 0.0028 | 0.0031 | 72% |
| Mg–O | 1.979 | 2 | 0.0032 | 0.0033 | 0.0036 | 0.0041 | 0.0052 | 0.0065 | 52% |
| Mg–O | 1.989 | 2 | 0.0033 | 0.0034 | 0.0036 | 0.0041 | 0.0052 | 0.0064 | 51% |
| Mg–O | 1.990 | 2 | 0.0034 | 0.0034 | 0.0037 | 0.0043 | 0.0054 | 0.0067 | 56% |
| Mg–O | 2.004 | 2 | 0.0035 | 0.0035 | 0.0038 | 0.0044 | 0.0055 | 0.0069 | 49% |
| Mg–O | 2.007 | 2 | 0.0038 | 0.0038 | 0.0042 | 0.0050 | 0.0065 | 0.0081 | 60% |
| Mg–O | 2.011 | 2 | 0.0038 | 0.0038 | 0.0043 | 0.0051 | 0.0066 | 0.0083 | 59% |
| Mg–O | 2.014 | 2 | 0.0038 | 0.0039 | 0.0043 | 0.0051 | 0.0066 | 0.0083 | 59% |
| Mg–O | 2.029 | 2 | 0.0039 | 0.0040 | 0.0045 | 0.0055 | 0.0072 | 0.0091 | 53% |
| Mg–O | 2.033 | 2 | 0.0037 | 0.0037 | 0.0041 | 0.0049 | 0.0064 | 0.0080 | 50% |
| Mg–O | 2.039 | 2 | 0.0040 | 0.0041 | 0.0047 | 0.0057 | 0.0075 | 0.0095 | 52% |
| Mg–O | 2.046 | 2 | 0.0038 | 0.0038 | 0.0043 | 0.0052 | 0.0068 | 0.0085 | 48% |
| Mg–O | 2.048 | 2 | 0.0041 | 0.0042 | 0.0048 | 0.0058 | 0.0077 | 0.0098 | 49% |
| Mg–O | 2.078 | 2 | 0.0041 | 0.0042 | 0.0048 | 0.0058 | 0.0077 | 0.0097 | 41% |
| Mg–O | 2.082 | 2 | 0.0042 | 0.0043 | 0.0049 | 0.0060 | 0.0080 | 0.0102 | 42% |
| Mg–O | 2.099 | 2 | 0.0043 | 0.0045 | 0.0053 | 0.0065 | 0.0087 | 0.0111 | 39% |
| Mg–O | 2.106 | 2 | 0.0048 | 0.0049 | 0.0058 | 0.0073 | 0.0099 | 0.0126 | 47% |
| Mg–O | 2.110 | 2 | 0.0047 | 0.0049 | 0.0058 | 0.0073 | 0.0099 | 0.0127 | 46% |
| Mg–O | 2.114 | 2 | 0.0042 | 0.0043 | 0.0050 | 0.0061 | 0.0082 | 0.0104 | 37% |
| Mg–O | 2.132 | 2 | 0.0043 | 0.0045 | 0.0053 | 0.0065 | 0.0088 | 0.0112 | 35% |
| Mg–O | 2.151 | 2 | 0.0045 | 0.0047 | 0.0057 | 0.0072 | 0.0097 | 0.0124 | 33% |
| Mg–O | 2.153 | 2 | 0.0051 | 0.0055 | 0.0070 | 0.0090 | 0.0125 | 0.0161 | 39% |
| Mg–O | 2.157 | 2 | 0.0050 | 0.0053 | 0.0066 | 0.0085 | 0.0117 | 0.0151 | 33% |
| Mg–O | 2.162 | 2 | 0.0051 | 0.0054 | 0.0067 | 0.0086 | 0.0119 | 0.0153 | 32% |
| Mg–O | 2.170 | 2 | 0.0052 | 0.0055 | 0.0069 | 0.0089 | 0.0123 | 0.0159 | 31% |
| Mg–O | 2.220 | 2 | 0.0055 | 0.0059 | 0.0077 | 0.0102 | 0.0142 | 0.0184 | 15% |
| Mg–O | 2.247 | 2 | 0.0058 | 0.0063 | 0.0084 | 0.0112 | 0.0157 | 0.0204 | 11% |
| Mg–O | 2.251 | 2 | 0.0057 | 0.0062 | 0.0083 | 0.0109 | 0.0154 | 0.0200 | 12% |
| Ga–O | 1.863 | 2 | 0.0022 | 0.0022 | 0.0024 | 0.0027 | 0.0033 | 0.0040 | 75% |
| Ga–O | 1.864 | 2 | 0.0022 | 0.0022 | 0.0023 | 0.0026 | 0.0032 | 0.0039 | 68% |
| Ga–O | 1.866 | 2 | 0.0022 | 0.0022 | 0.0024 | 0.0027 | 0.0033 | 0.0040 | 74% |
| Ga–O | 1.875 | 2 | 0.0023 | 0.0023 | 0.0024 | 0.0027 | 0.0034 | 0.0041 | 67% |
| Ga–O | 1.920 | 2 | 0.0024 | 0.0024 | 0.0027 | 0.0031 | 0.0039 | 0.0048 | 60% |
| Ga–O | 1.922 | 2 | 0.0025 | 0.0025 | 0.0029 | 0.0034 | 0.0044 | 0.0055 | 59% |
| Ga–O | 1.924 | 2 | 0.0024 | 0.0024 | 0.0027 | 0.0031 | 0.0040 | 0.0050 | 60% |
| Ga–O | 1.925 | 2 | 0.0026 | 0.0026 | 0.0029 | 0.0034 | 0.0043 | 0.0054 | 60% |
| Ga–O | 1.930 | 2 | 0.0025 | 0.0026 | 0.0029 | 0.0034 | 0.0043 | 0.0054 | 57% |
| Ga–O | 1.938 | 2 | 0.0026 | 0.0027 | 0.0029 | 0.0034 | 0.0044 | 0.0055 | 56% |
| Ga–O | 1.946 | 2 | 0.0029 | 0.0031 | 0.0038 | 0.0047 | 0.0063 | 0.0081 | 71% |
| Ga–O | 1.956 | 2 | 0.0026 | 0.0027 | 0.0031 | 0.0037 | 0.0048 | 0.0060 | 55% |
| Ga–O | 1.961 | 2 | 0.0027 | 0.0028 | 0.0033 | 0.0040 | 0.0053 | 0.0067 | 52% |
| Ga–O | 2.003 | 2 | 0.0032 | 0.0037 | 0.0050 | 0.0065 | 0.0090 | 0.0117 | 34% |
| Ga–O | 2.008 | 2 | 0.0029 | 0.0031 | 0.0037 | 0.0045 | 0.0061 | 0.0077 | 45% |

Where a shell is narrow, a measurement sees its thermal σ² and the static variance of its lengths added together. By kind, and split at any gap of over 0.2 Å, these are:

| Pair | Contacts in the primitive cell | Mean length (Å) | Static variance (Å²) | Thermal σ² at 20 K (Å²) | At 300 K | Range of lengths (Å) | Range of σ² at 300 K |
| --- | --- | --- | --- | --- | --- | --- | --- |
| B–O | 36 | 1.377 | 0.0010 | 0.0022 | 0.0022 | 1.325 to 1.428 | 0.0019 to 0.0026 |
| Mg–O | 54 | 2.090 | 0.0062 | 0.0043 | 0.0066 | 1.979 to 2.251 | 0.0041 to 0.0112 |
| Ga–O | 30 | 1.927 | 0.0020 | 0.0025 | 0.0036 | 1.863 to 2.008 | 0.0026 to 0.0065 |

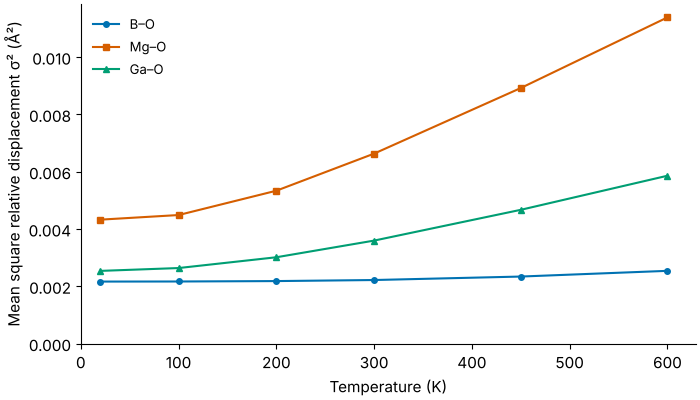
The mean σ² of each kind of near contact in S17. A stiff bond has a small value that rises slowly.

#### Pair distribution

Every pair within 13.5 Å adds a Gaussian of variance σ² at its distance. With ρᵢⱼ(r) the pairs of two elements per Å and per atom, each counted from both of its atoms, ρ the atoms per Å³ and w an element's weight, G(r) = Σ wᵢ·wⱼ·ρᵢⱼ(r)/(⟨w⟩²·r) − 4πr·ρ. Here ρ = 1/9.494. For X-rays w is taken as the atomic number, and for neutrons it is the natural element's scattering length in pymatgen's table. At 300 K, in 1/Å²:

| r (Å) | X-rays | neutrons |
| --- | --- | --- |
| 1.20 | −1.58 | −1.56 |
| 1.30 | −0.74 | 0.62 |
| 1.40 | 0.14 | 2.90 |
| 1.50 | −1.78 | −1.49 |
| 1.60 | −2.12 | −2.12 |
| 1.70 | −2.23 | −2.24 |
| 1.80 | −0.80 | −1.53 |
| 1.90 | 4.46 | 1.48 |
| 2.00 | 3.29 | 1.69 |
| 2.10 | 0.24 | 0.01 |
| 2.20 | −1.45 | −1.48 |
| 2.30 | −1.73 | −1.32 |
| 2.40 | −0.94 | 0.29 |
| 2.50 | −2.67 | −2.22 |
| 2.60 | −2.77 | −2.44 |
| 2.70 | −1.61 | −1.31 |
| 2.80 | 2.05 | 0.71 |
| 2.90 | 3.46 | 1.91 |
| 3.00 | 2.76 | 2.76 |
| 3.10 | 4.49 | 3.66 |
| 3.20 | 1.55 | 1.59 |
| 3.30 | 0.18 | 0.40 |
| 3.40 | 0.41 | 0.23 |
| 3.50 | −0.28 | −0.28 |
| 3.60 | 0.53 | 0.16 |
| 3.70 | 1.71 | 1.28 |
| 3.80 | 0.40 | 0.35 |
| 3.90 | −1.75 | −1.08 |
| 4.00 | −2.41 | −1.63 |
| 4.10 | −1.83 | −1.31 |
| 4.20 | −0.83 | −0.12 |
| 4.30 | 0.05 | 0.69 |
| 4.40 | −0.25 | −0.19 |
| 4.50 | −0.62 | −0.80 |
| 4.60 | −0.46 | −0.79 |
| 4.70 | −0.07 | −0.66 |
| 4.80 | 1.58 | 0.09 |
| 4.90 | 0.20 | −0.33 |
| 5.00 | −1.11 | −0.46 |
| 5.10 | −1.09 | −0.04 |
| 5.20 | 0.55 | 1.01 |
| 5.30 | 0.96 | 1.18 |
| 5.40 | 0.02 | 0.31 |
| 5.50 | 0.12 | 0.04 |
| 5.60 | 0.23 | −0.15 |
| 5.70 | −0.13 | −0.82 |
| 5.80 | −1.50 | −1.40 |
| 5.90 | −2.10 | −1.15 |
| 6.00 | −1.49 | −0.59 |
| 6.10 | −0.34 | 0.04 |
| 6.20 | 1.40 | 0.95 |
| 6.30 | 1.69 | 1.38 |
| 6.40 | 1.42 | 1.62 |
| 6.50 | 1.05 | 1.57 |
| 6.60 | 0.25 | 1.08 |
| 6.70 | −0.42 | 0.45 |
| 6.80 | −0.61 | 0.07 |
| 6.90 | −0.94 | −0.39 |
| 7.00 | −1.33 | −0.97 |
| 7.10 | −0.96 | −1.01 |
| 7.20 | −0.07 | −0.38 |
| 7.30 | 0.16 | −0.10 |
| 7.40 | −0.62 | −0.55 |
| 7.50 | −0.57 | −0.56 |
| 7.60 | −0.29 | −0.45 |
| 7.70 | −1.48 | −1.05 |
| 7.80 | −0.08 | −0.18 |
| 7.90 | 0.89 | 0.40 |
| 8.00 | −0.45 | −0.30 |

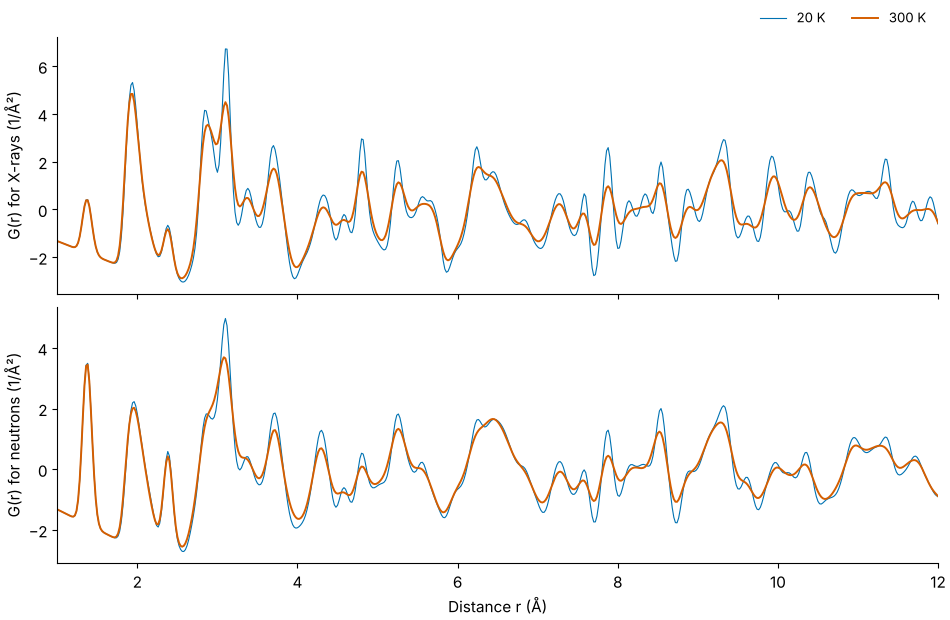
The reduced pair distribution function of S17 at 20 and 300 K, weighted for X-rays and for neutrons. The peaks' widths come from harmonic vibration alone, with no instrument's blur.

#### Kinetic energies and isotopes

An atom's kinetic energy K is half of its share of every mode's energy, and its mean force constant is its mass times its mean square angular frequency. K exceeds the classical 3kT/2 by an amount that, when hot, goes as the force constant over the mass, so among one element's sites the stiffest draws the heavy isotopes most. Modes too soft to count elsewhere are given their classical energy here. For a nominal isotope one unit heavier than the element's mean mass m, whether or not it has one, ln β = (K/kT − 3/2)/(m + 1), to first order in the mass. For the first site below at 300 K that is (90.748/25.852 − 1.5)/(10.81 + 1) = 170.22×10⁻³. Between two phases at equilibrium the difference of their 1000 ln β is the vibrational part of the fractionation, per thousand. In the heaviest elements the nucleus's size matters more.

| Element | Atoms | Nearest neighbour (Å) | K at 20 K (meV) | K at 300 K | K at 600 K | Force constant (N/m) | 1000 ln β at 300 K | At 600 K |
| --- | --- | --- | --- | --- | --- | --- | --- | --- |
| B | 2 | 1.354 | 85.313 | 90.748 | 110.838 | 648 | 170.22 | 54.50 |
| B | 2 | 1.329 | 85.381 | 90.756 | 110.898 | 651 | 170.25 | 54.60 |
| B | 2 | 1.326 | 85.114 | 90.656 | 110.934 | 654 | 169.92 | 54.66 |
| B | 2 | 1.354 | 84.214 | 89.641 | 109.928 | 627 | 166.59 | 53.02 |
| B | 2 | 1.356 | 85.398 | 90.720 | 110.738 | 645 | 170.13 | 54.34 |
| B | 2 | 1.325 | 84.642 | 90.094 | 110.439 | 642 | 168.08 | 53.85 |
| O | 2 | 1.407 | 51.384 | 62.388 | 91.249 | 371 | 53.72 | 15.58 |
| O | 2 | 1.413 | 50.926 | 61.648 | 90.758 | 357 | 52.04 | 15.02 |
| O | 2 | 1.368 | 52.850 | 65.922 | 94.272 | 470 | 61.77 | 19.02 |
| O | 2 | 1.354 | 47.565 | 59.941 | 90.080 | 346 | 48.16 | 14.25 |
| O | 2 | 1.863 | 49.592 | 58.954 | 88.606 | 290 | 45.91 | 12.57 |
| O | 2 | 1.329 | 49.276 | 61.412 | 91.180 | 381 | 51.50 | 15.50 |
| O | 2 | 1.425 | 51.910 | 62.609 | 91.295 | 371 | 54.23 | 15.63 |
| O | 2 | 1.400 | 47.565 | 60.227 | 90.026 | 339 | 48.81 | 14.19 |
| O | 2 | 1.383 | 51.716 | 64.833 | 93.510 | 447 | 59.29 | 18.15 |
| O | 2 | 1.326 | 49.559 | 61.644 | 91.343 | 386 | 52.03 | 15.69 |
| O | 2 | 1.401 | 50.112 | 61.031 | 90.419 | 349 | 50.64 | 14.64 |
| O | 2 | 1.428 | 51.899 | 61.934 | 90.784 | 355 | 52.69 | 15.05 |
| O | 2 | 1.325 | 49.301 | 61.521 | 91.284 | 385 | 51.75 | 15.62 |
| O | 2 | 1.374 | 53.021 | 66.022 | 94.335 | 472 | 61.99 | 19.09 |
| O | 2 | 1.866 | 49.676 | 58.984 | 88.614 | 290 | 45.98 | 12.58 |
| O | 2 | 1.925 | 47.846 | 57.514 | 87.725 | 266 | 42.63 | 11.57 |
| O | 2 | 1.354 | 47.884 | 60.080 | 90.153 | 347 | 48.47 | 14.33 |
| O | 2 | 1.356 | 47.297 | 59.736 | 89.947 | 342 | 47.69 | 14.10 |
| Mg | 2 | 1.989 | 34.175 | 49.353 | 83.168 | 221 | 16.16 | 4.29 |
| Mg | 2 | 2.007 | 29.325 | 46.632 | 81.677 | 162 | 12.01 | 3.15 |
| Mg | 2 | 2.014 | 29.444 | 46.690 | 81.708 | 163 | 12.09 | 3.17 |
| Mg | 2 | 2.011 | 28.817 | 46.365 | 81.533 | 156 | 11.60 | 3.04 |
| Mg | 1 | 1.979 | 34.140 | 49.684 | 83.393 | 231 | 16.67 | 4.46 |
| Ga | 2 | 1.863 | 23.802 | 44.852 | 80.776 | 364 | 3.32 | 0.88 |
| Ga | 2 | 1.866 | 23.801 | 44.835 | 80.763 | 363 | 3.31 | 0.88 |
| Ga | 2 | 1.925 | 21.878 | 44.056 | 80.333 | 313 | 2.89 | 0.76 |

### Limits

As a test, six supercells were drawn from the harmonic phonons' own distribution of displacements, with zero-point motion. This is the rms force that the harmonic constants miss in them, as a share of the whole, at the first of 100, 300 and 600 K where it passes 40%. The test's supercell is smaller than the phonons', and has harmonic constants of its own. A large share need not shift an element's mean frequency much.

| T (K) | All atoms of S17 | B | O | Mg | Ga |
| --- | --- | --- | --- | --- | --- |
| 600 | 76% | 24% | 76% | 33% | 94% |

The motion is harmonic, so the peaks are symmetric. These values have no error bar of their own. In S17 76% of the rms force at 600 K isn't harmonic, so its values at that temperature and above are rough. No separate long-range electric term is added to the phonons, so the splitting of longitudinal from transverse optical modes is missing at Γ and rough near it. Neutrons are strongly absorbed by natural B, and that absorption is left out.

## Optical properties of Mg3Ga2B4O12 in polymorph S17

It is one ordered structure, in space group P-1.

#### Set-up

The cell has 63 atoms, and these vectors in Å, which fix the axes x, y and z and all fractional coordinates: a₁ = (3.0972, 0.0282, 0.0173); a₂ = (0.9277, 7.5487, -0.0061); a₃ = (0.8725, 2.0822, 25.4003). The ground state is that of r²SCAN+rVV10 in VASP, at 600 eV on a 6×3×1 mesh, with 348 valence electrons.

```
       N       E                     dE             d eps       ncg     rms          rms(c)
DAV:   1    -0.564247023599E+03   -0.56425E+03   -0.11550E+01  6072   0.189E+01    0.297E+00
DAV:   2    -0.564204192241E+03    0.42831E-01   -0.87282E-01  7552   0.551E+00    0.425E+00
DAV:   3    -0.564219220703E+03   -0.15028E-01   -0.11320E-01  7576   0.137E+00    0.467E+00
DAV:   4    -0.564221768660E+03   -0.25480E-02   -0.77096E-02  8408   0.348E+00    0.601E+00
DAV:   5    -0.564299745814E+03   -0.77977E-01   -0.34009E-01  8168   0.637E+00    0.114E+01
DAV:   6    -0.564200132003E+03    0.99614E-01   -0.96188E-01  8112   0.913E+00    0.462E+00
DAV:   7    -0.564376671189E+03   -0.17654E+00   -0.64806E-01  7896   0.741E+00    0.132E+01
DAV:   8    -0.564285926229E+03    0.90745E-01   -0.95948E-02  8024   0.242E+00    0.917E+00
DAV:   9    -0.564214769084E+03    0.71157E-01   -0.11781E-01  8384   0.285E+00    0.361E+00
DAV:  10    -0.564205269658E+03    0.94994E-02   -0.47152E-02  8200   0.182E+00    0.125E+00
DAV:  11    -0.564206057682E+03   -0.78802E-03   -0.11962E-02  6704   0.415E-01    0.137E+00
DAV:  12    -0.564204349853E+03    0.17078E-02   -0.69809E-03  8104   0.913E-01    0.735E-01
DAV:  13    -0.564204090290E+03    0.25956E-03   -0.20544E-03  7968   0.186E-01    0.814E-01
DAV:  14    -0.564204313062E+03   -0.22277E-03   -0.13071E-04  4792   0.139E-01    0.643E-01
DAV:  15    -0.564204772176E+03   -0.45911E-03   -0.60324E-04  8120   0.257E-01    0.396E-01
DAV:  16    -0.564204901621E+03   -0.12944E-03   -0.23903E-04  5008   0.518E-02    0.350E-01
DAV:  17    -0.564204837252E+03    0.64369E-04   -0.70322E-05  4480   0.104E-01    0.379E-01
DAV:  18    -0.564205539109E+03   -0.70186E-03   -0.12447E-04  4568   0.152E-01    0.103E-01
DAV:  19    -0.564205868195E+03   -0.32909E-03   -0.84801E-05  5248   0.328E-02    0.356E-02
DAV:  20    -0.564205923403E+03   -0.55208E-04   -0.55636E-06  3664   0.191E-02    0.525E-02
DAV:  21    -0.564205763749E+03    0.15965E-03   -0.63602E-06  3520   0.393E-02    0.193E-02
DAV:  22    -0.564205745189E+03    0.18561E-04   -0.56884E-06  3464   0.229E-02
   1 F= -.56420575E+03 E0= -.56420575E+03  d E =-.265269E-13
```

Its density was then held while many empty bands were found on other meshes. ε₂ is the sum of the squared dipoles of all the vertical transitions at each energy, broadened by Gaussians of 0.1 eV, since tetrahedra need too much memory in so large a cell. This treats electrons and holes as independent, so it has no excitons, no local fields and no transitions that need a phonon. These are the optical run's main settings.

```
ENCUT = 600
NBANDS = 348
ISMEAR = 0
SIGMA = 0.1
METAGGA = R2SCAN
LUSE_VDW = True
BPARAM = 11.95
CPARAM = 0.0093
ICHARG = 11
LOPTICS = True
OMEGAMAX = 120
NEDOS = 12001
CSHIFT = 1e-06
```

#### Convergence

Both meshes are moved off Γ by half a step, along each axis that has more than one point. A point that lies right on a light band's edge gives that edge too much weight, and here the edge is at Γ.

On the 7×3×1 mesh VASP's real part begins with the static tensor:

```
  frequency dependent      REAL DIELECTRIC FUNCTION (independent particle, no local field effects) density-density
     E(ev)        X           Y           Z
    0.000000    2.716311    3.025959    2.871588
```

On the 9×4×1 mesh VASP's real part begins with the static tensor:

```
  frequency dependent      REAL DIELECTRIC FUNCTION (independent particle, no local field effects) density-density
     E(ev)        X           Y           Z
    0.000000    2.716874    3.026154    2.871590
```

| Mesh | Distinct points | Bands | Complete to (eV) | Least direct gap (eV) | ε₁(0) along x | Along y | Along z | Mean |
| --- | --- | --- | --- | --- | --- | --- | --- | --- |
| 7×3×1 | 11 | 352 | 23.5 | 4.723 | 2.716 | 3.026 | 2.871 | 2.871 |
| 9×4×1 | 18 | 352 | 23.3 | 4.606 | 2.717 | 3.026 | 2.871 | 2.871 |

A run is complete up to its top band's lowest level, measured from the valence top. VASP rounds the number of bands up to suit its processors, so two meshes can have unlike numbers. The finer mesh is the one used from here on. As a check, the static limit was also summed directly from the dipoles at the mesh's points, as ε = 1 + (8π e²/V) Σ w r²/ΔE, where r² is the squared dipole as a mean over x, y and z, with e² = 14.400 eV Å, V = 593.14 Å³ and w each point's weight with its spins. That gives 2.871, against 2.872 from VASP. Up to 21 eV, where both runs are complete, this sum is 2.727 on the coarser mesh and 2.727 on the finer. The table shows how this sum and the oscillator strengths build up with the transitions' energy.

| Up to (eV) | ε₁(0) so far | Electrons' worth of strength |
| --- | --- | --- |
| 5 | 1.006 | 0.06 |
| 6 | 1.030 | 0.38 |
| 7 | 1.098 | 1.63 |
| 8 | 1.212 | 4.43 |
| 9 | 1.404 | 10.43 |
| 10 | 1.583 | 17.37 |
| 11 | 1.742 | 24.91 |
| 12 | 1.902 | 33.99 |
| 14 | 2.129 | 50.46 |
| 16 | 2.357 | 72.48 |
| 18 | 2.544 | 95.65 |
| 20 | 2.679 | 116.47 |
| 22 | 2.765 | 132.66 |
| 24 | 2.818 | 144.68 |
| 26 | 2.846 | 152.17 |
| 28 | 2.858 | 155.73 |
| 30 | 2.863 | 157.45 |
| all | 2.871 | 162.04 |

A complete set of bands would give about the cell's 348 electrons, so 186 are missing, all in transitions above 23.3 eV. One electron's strength at the energy ΔE adds (4π e² ħ²/mV)/ΔE² = 2.32 eV²/ΔE² to the static permittivity. So the permittivity here is too low, by at most 186 × 2.32/23.3² = 0.80, and by less as far as those transitions lie higher.

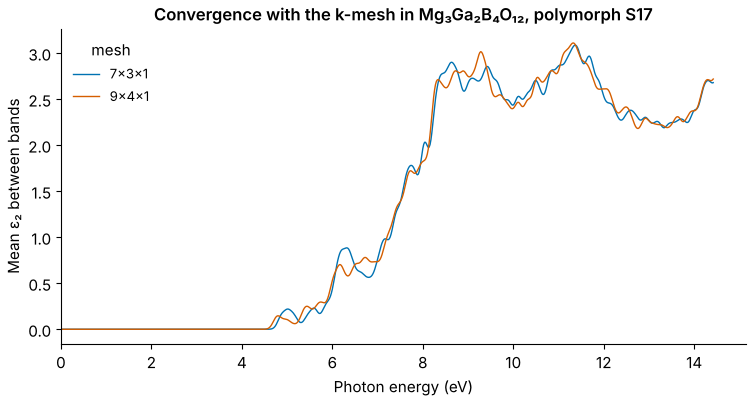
The mean ε₂ of transitions between bands on each k-mesh, as calculated, with no shift and no further smoothing.

#### The gap

The band edges were sought on the finer mesh and in a further run at the held density, at Γ and at the band edges' own points. These are VASP's levels in eV round the gap, where the edges and the least direct gap lie.

```
 k-point     2 :       0.0000    0.0000    0.0000
  band No.  band energies     occupation
    173       3.2926      2.00000
    174       3.4009      2.00000
    175       7.8283      0.00000
    176       8.0806      0.00000
```

So r²SCAN+rVV10 has the valence top at Γ and the conduction bottom at Γ, and its gap is 7.8283 − 3.4009 = 4.427 eV. The least direct gap is 4.427 eV, at Γ.

A semilocal functional tends to make gaps too narrow, so the levels were calculated again in the hybrid HSE06. A gap needs fewer k-points than a spectrum does. It was run at 500 eV on a 5×2×1 mesh, with the band edges' own points added at no weight where the mesh lacks them. r²SCAN was run first with the same settings and no rVV10, to give the starting orbitals and a gap to compare with.

```
 k-point     1 :       0.0000    0.0000    0.0000
  band No.  band energies     occupation
    173       3.3064      2.00000
    174       3.4146      2.00000
    175       7.8797      0.00000
    176       8.1274      0.00000
```

Its gap is 7.8797 − 3.4146 = 4.465 eV, and its least direct gap among these few points 4.465 eV. The hybrid then took these settings and cycles.

```
ENCUT = 500
NBANDS = 192
GGA = PE
LHFCALC = True
HFSCREEN = 0.20787
PRECFOCK = Fast
```

```
       N       E                     dE             d eps       ncg     rms          rms(c)
DAV:   1    -0.533985127414E+03   -0.53399E+03   -0.38402E+00  3776   0.145E+01    0.384E+00
DAV:   2    -0.534036255718E+03   -0.51128E-01   -0.50053E-01  3032   0.347E+00    0.353E+00
DAV:   3    -0.534031914616E+03    0.43411E-02   -0.48024E-02  3616   0.999E-01    0.302E+00
DAV:   4    -0.534032591910E+03   -0.67729E-03   -0.10865E-02  3192   0.452E-01    0.242E+00
DAV:   5    -0.534033140619E+03   -0.54871E-03   -0.11441E-03  1504   0.184E-01    0.185E+00
DAV:   6    -0.534033414806E+03   -0.27419E-03   -0.99285E-04  1440   0.130E-01    0.143E+00
DAV:   7    -0.534033612639E+03   -0.19783E-03   -0.66464E-04  1400   0.143E-01
   1 F= -.53403361E+03 E0= -.53403361E+03  d E =-.427090E-17
```

These are its levels at every point that was run.

```
 k-point     1 :       0.0000    0.0000    0.0000
  band No.  band energies     occupation
    173       2.4001      2.00000
    174       2.5051      2.00000
    175       8.1753      0.00000
    176       8.4323      0.00000
 k-point     2 :       0.2000    0.0000    0.0000
  band No.  band energies     occupation
    173       2.3619      2.00000
    174       2.4854      2.00000
    175       9.4224      0.00000
    176       9.5659      0.00000
 k-point     3 :       0.4000    0.0000    0.0000
  band No.  band energies     occupation
    173       2.3057      2.00000
    174       2.3803      2.00000
    175       9.5933      0.00000
    176       9.8216      0.00000
 k-point     4 :       0.0000    0.5000    0.0000
  band No.  band energies     occupation
    173       2.3586      2.00000
    174       2.3731      2.00000
    175       8.9763      0.00000
    176       9.1409      0.00000
 k-point     5 :       0.2000    0.5000    0.0000
  band No.  band energies     occupation
    173       2.3235      2.00000
    174       2.3823      2.00000
    175       9.6645      0.00000
    176       9.9203      0.00000
 k-point     6 :       0.4000    0.5000    0.0000
  band No.  band energies     occupation
    173       2.2268      2.00000
    174       2.3535      2.00000
    175       9.4388      0.00000
    176       9.6859      0.00000
```

The valence top lies at Γ and the conduction bottom at Γ, so the gap is 8.1753 − 2.5051 = 5.670 eV. Among these points the least direct gap is 5.670 eV, at Γ. At the same settings the hybrid thus changes the gap by +1.205 eV. Those settings, with no rVV10, a lower cutoff and fewer points, take the gap from r²SCAN+rVV10's 4.427 to 4.465 eV, which no error bar here covers. Against the gap of the spectrum's own bands, HSE06's lies 5.6702 − 4.4274 = 1.2428 eV higher. Moving all their empty levels up by that puts their least direct gap at 4.427 + 1.243 = 5.67 eV.

For an error bar both were run again on a 3×2×1 mesh. First r²SCAN, then HSE06:

```
 k-point     1 :       0.0000    0.0000    0.0000
  band No.  band energies     occupation
    173       3.3097      2.00000
    174       3.4174      2.00000
    175       7.8839      0.00000
    176       8.1319      0.00000
```

```
 k-point     1 :       0.0000    0.0000    0.0000
  band No.  band energies     occupation
    173       2.4041      2.00000
    174       2.5088      2.00000
    175       8.1864      0.00000
    176       8.4436      0.00000
```

Here the gaps are 7.8839 − 3.4174 = 4.466 eV and 8.1864 − 2.5088 = 5.678 eV, so the hybrid's change is +1.211 eV. HSE06's gaps on the two meshes differ by |5.6702 − 5.6776| = 0.0074 eV.

Spin–orbit coupling was left out, since no p, d or f shell of arsenic or a heavier element makes up 5% of either band edge.

#### Which transitions are allowed

A transition's oscillator strength along an axis is f = ΔE |r|² / (ħ²/2m), with r the dipole between its two states, read from VASP's file WAVEDER. It is added up over degenerate levels, for one spin. ħ²/2m is 3.810 eV Å². Here and below, physical constants are CODATA's. V1 is the highest filled band and C1 the lowest empty one. Here a transition counts as allowed if f reaches 0.05 along some axis, as forbidden if it stays under 0.001, and as weak in between. These are the lowest at the points of the further run, among those from at most the 11 highest filled bands to at most the 7 lowest empty ones, with r²SCAN+rVV10's own energies.

At (0.056, 0.125, 0):

| ΔE (eV) | From | To | r² along x, y, z (Å²) | f along x | f along y | f along z | Kind |
| --- | --- | --- | --- | --- | --- | --- | --- |
| 4.606 | V1 (O p 95%) | C1 (Ga s 56%, O s 23% and O p 15%) | 0.0018, 0.0007, 0.0002 | 0.0022 | 0.0008 | 0.0003 | weak |
| 4.708 | V2 (O p 96%) | C1 (Ga s 56%, O s 23% and O p 15%) | 0.0003, 0.0053, 0.1079 | 0.0004 | 0.0065 | 0.1333 | allowed |
| 4.764 | V3 (O p 97%) | C1 (Ga s 56%, O s 23% and O p 15%) | 0.0007, 0.0032, 0.3051 | 0.0008 | 0.0040 | 0.3815 | allowed |
| 4.837 | V1 (O p 95%) | C2 (Ga s 57%, O s 20% and O p 18%) | 0.0006, 0.0004, 0.0032 | 0.0008 | 0.0005 | 0.0041 | weak |
| 4.923 | V4 (O p 95%) | C1 (Ga s 56%, O s 23% and O p 15%) | 0.0003, 0.0009, 0.0053 | 0.0003 | 0.0012 | 0.0069 | weak |
| 4.928 | V1 (O p 95%) | C3 (Ga s 56%, O s 19% and O p 19%) | 0.0003, 0.0042, 0.0558 | 0.0004 | 0.0054 | 0.0722 | allowed |
| 4.939 | V2 (O p 96%) | C2 (Ga s 57%, O s 20% and O p 18%) | 0.0000, 0.0012, 0.1273 | 0.0000 | 0.0015 | 0.1650 | allowed |
| 4.995 | V3 (O p 97%) | C2 (Ga s 57%, O s 20% and O p 18%) | 0.0002, 0.0048, 0.0380 | 0.0002 | 0.0063 | 0.0498 | weak |
| 5.030 | V2 (O p 96%) | C3 (Ga s 56%, O s 19% and O p 19%) | 0.0081, 0.0041, 0.0010 | 0.0107 | 0.0055 | 0.0014 | weak |
| 5.043 | V5 (O p 95%) | C1 (Ga s 56%, O s 23% and O p 15%) | 0.0129, 0.0005, 0.0777 | 0.0171 | 0.0007 | 0.1029 | allowed |
| 5.086 | V3 (O p 97%) | C3 (Ga s 56%, O s 19% and O p 19%) | 0.0004, 0.0006, 0.0024 | 0.0006 | 0.0008 | 0.0032 | weak |
| 5.113 | V6 (O p 96%) | C1 (Ga s 56%, O s 23% and O p 15%) | 0.0015, 0.0009, 0.0040 | 0.0021 | 0.0012 | 0.0053 | weak |

At Γ:

| ΔE (eV) | From | To | r² along x, y, z (Å²) | f along x | f along y | f along z | Kind |
| --- | --- | --- | --- | --- | --- | --- | --- |
| 4.427 | V1 (O p 95%) | C1 (Ga s 56%, O s 25% and O p 13%) | 0.0000, 0.0000, 0.0000 | 0.0000 | 0.0000 | 0.0000 | forbidden |
| 4.536 | V2 (O p 96%) | C1 (Ga s 56%, O s 25% and O p 13%) | 0.0004, 0.0070, 0.0806 | 0.0005 | 0.0083 | 0.0959 | allowed |
| 4.591 | V3 (O p 97%) | C1 (Ga s 56%, O s 25% and O p 13%) | 0.0024, 0.0041, 0.4479 | 0.0028 | 0.0050 | 0.5398 | allowed |
| 4.680 | V1 (O p 95%) | C2 (Ga s 57%, O s 21% and O p 17%) | 0.0000, 0.0000, 0.0000 | 0.0000 | 0.0000 | 0.0000 | forbidden |
| 4.751 | V4 (O p 95%) | C1 (Ga s 56%, O s 25% and O p 13%) | 0.0000, 0.0000, 0.0000 | 0.0000 | 0.0000 | 0.0000 | forbidden |
| 4.765 | V1 (O p 95%) | C3 (Ga s 56%, O s 21% and O p 18%) | 0.0006, 0.0060, 0.0636 | 0.0007 | 0.0075 | 0.0795 | allowed |
| 4.788 | V2 (O p 96%) | C2 (Ga s 57%, O s 21% and O p 17%) | 0.0000, 0.0023, 0.0919 | 0.0000 | 0.0028 | 0.1155 | allowed |
| 4.843 | V3 (O p 97%) | C2 (Ga s 57%, O s 21% and O p 17%) | 0.0013, 0.0093, 0.0607 | 0.0017 | 0.0118 | 0.0772 | allowed |
| 4.873 | V2 (O p 96%) | C3 (Ga s 56%, O s 21% and O p 18%) | 0.0000, 0.0000, 0.0000 | 0.0000 | 0.0000 | 0.0000 | forbidden |
| 4.908 | V5 (O p 95%) | C1 (Ga s 56%, O s 25% and O p 13%) | 0.0250, 0.0038, 0.0664 | 0.0323 | 0.0049 | 0.0855 | allowed |
| 4.929 | V3 (O p 97%) | C3 (Ga s 56%, O s 21% and O p 18%) | 0.0000, 0.0000, 0.0000 | 0.0000 | 0.0000 | 0.0000 | forbidden |
| 4.964 | V6 (O p 96%) | C1 (Ga s 56%, O s 25% and O p 13%) | 0.0000, 0.0000, 0.0000 | 0.0000 | 0.0000 | 0.0000 | forbidden |

The lowest transition, at Γ, goes from O p 95% to Ga s 56%, O s 25% and O p 13%. It is forbidden. The lowest allowed one at the points listed lies 0.109 eV higher, at Γ.

#### The spectrum

These are rows of VASP's imaginary part, every 0.1 eV and then every 0.5, on the 9×4×1 mesh, from just under the gap, before any shift.

```
  frequency dependent IMAGINARY DIELECTRIC FUNCTION (independent particle, no local field effects) density-density
     E(ev)      X         Y         Z
    4.200000    0.000000    0.000000    0.000000
    4.300000    0.000000    0.000000    0.000000
    4.400000    0.000016    0.000007    0.000008
    4.500000    0.000409    0.000211    0.001163
    4.600000    0.001849    0.001981    0.036664
    4.700000    0.002374    0.007145    0.251009
    4.800000    0.002778    0.010395    0.440736
    4.900000    0.006009    0.011241    0.331412
    5.000000    0.020588    0.015948    0.278120
    5.100000    0.025776    0.017262    0.182858
    5.200000    0.015513    0.018516    0.165213
    5.300000    0.049504    0.058798    0.328165
    5.400000    0.085418    0.125462    0.517275
    5.500000    0.075025    0.127671    0.497327
    5.600000    0.079260    0.172458    0.439820
    5.700000    0.102659    0.275191    0.469991
    5.800000    0.112096    0.372125    0.390555
    5.900000    0.162878    0.499822    0.375202
    6.000000    0.275256    0.842545    0.446656
    6.100000    0.344262    1.025236    0.608442
    6.200000    0.365763    1.168600    0.549995
    6.300000    0.335935    0.986807    0.475183
    6.400000    0.450299    0.814397    0.541782
    6.500000    0.636103    0.819891    0.626653
    6.600000    0.618242    0.886317    0.654597
    6.700000    0.623986    1.029974    0.663438
    6.800000    0.618871    1.010223    0.642554
    6.900000    0.642298    0.926987    0.645437
    7.000000    0.670801    0.872822    0.646361
    7.100000    0.726231    0.975443    0.736926
    7.200000    0.974891    1.176960    0.825529
    7.300000    0.922999    1.463190    0.971551
    7.400000    0.800095    1.834927    1.257267
    7.500000    0.871164    2.102680    1.199784
    7.600000    1.035061    2.376476    1.153213
    7.700000    1.320472    2.579550    1.240784
    7.800000    1.163027    2.695340    1.217374
    7.900000    1.098567    2.732920    1.378282
    8.000000    1.212089    2.665985    1.608291
    8.100000    1.309753    2.672232    1.769049
    8.200000    1.428037    3.635455    1.932966
    8.300000    1.635517    4.352536    2.086595
    8.400000    1.565028    4.257102    2.196733
    8.500000    1.328395    4.160835    2.351422
    8.600000    1.400922    3.989813    2.649281
    8.700000    1.537879    3.947784    2.923480
    8.800000    1.600174    3.772407    3.012289
    8.900000    1.677247    3.832373    2.928281
    9.000000    1.767970    3.719057    2.738785
    9.100000    2.039511    3.415227    2.849929
    9.200000    2.169169    3.330964    3.224350
    9.300000    2.424857    3.234405    3.367262
    9.400000    2.487390    2.798518    3.323249
    9.500000    2.391077    2.541599    2.982673
    9.600000    2.505765    2.482967    2.586781
    9.700000    2.925633    2.315159    2.375947
    9.800000    3.233013    2.086212    2.197098
    9.900000    3.262564    1.873016    2.179907
   10.000000    3.397319    1.665636    2.166302
   10.100000    3.641696    1.615892    2.119809
   10.200000    3.513100    1.602451    2.131363
   10.300000    3.400285    1.747254    2.299755
   10.400000    3.275315    1.915127    2.417651
   10.500000    3.472597    2.014006    2.654093
   10.600000    3.478018    2.007508    2.627787
   10.700000    3.531446    2.021297    2.576526
   10.800000    3.765427    2.149593    2.431265
   10.900000    3.813379    2.212933    2.355161
   11.000000    3.611090    2.462855    2.380917
   11.100000    3.652663    2.747376    2.531859
   11.200000    3.710561    2.724080    2.666527
   11.300000    3.961092    2.597741    2.786158
   11.400000    3.790930    2.595657    2.818418
   11.500000    3.596231    2.534723    2.682828
   11.600000    3.570269    2.473170    2.623853
   11.700000    3.460147    2.361262    2.618340
   11.800000    3.243863    2.200077    2.567190
   11.900000    3.244847    2.145018    2.421820
   12.000000    3.320465    2.206295    2.315320
   12.100000    3.228725    2.245981    2.330494
   12.200000    3.046974    2.193620    2.176346
   12.300000    2.913728    2.084080    2.054756
   12.400000    2.884967    2.079459    2.157705
   12.500000    2.885192    2.151321    2.197097
   12.600000    2.700998    2.217110    2.105064
   12.700000    2.483977    2.081210    2.060127
   12.800000    2.453067    2.061488    2.086173
   12.900000    2.480730    2.256390    2.117293
   13.000000    2.420360    2.334157    2.043036
   13.100000    2.437836    2.259823    2.005017
   13.200000    2.499094    2.131378    2.044016
   13.300000    2.431130    2.102447    2.123582
   13.400000    2.346724    2.145344    2.085707
   13.500000    2.349409    2.286516    2.050088
   13.600000    2.435185    2.344016    2.115545
   13.700000    2.338767    2.351791    2.123194
   13.800000    2.104077    2.612044    2.102478
   13.900000    2.084948    2.779271    2.188282
   14.000000    2.184517    2.706082    2.235165
   14.100000    2.377825    2.706009    2.277133
   14.200000    2.640095    2.896918    2.370001
   14.300000    2.783821    2.829186    2.521348
   14.400000    2.701959    2.770232    2.636223
   14.500000    2.729572    2.906575    2.662806
   15.000000    2.260428    3.130921    2.559506
   15.500000    2.297095    3.225065    2.826269
   16.000000    2.344015    3.061857    2.801572
   16.500000    2.173122    3.015067    2.592130
   17.000000    1.917481    2.877687    2.771992
   17.500000    1.749819    2.482984    2.873497
   18.000000    1.756050    2.283279    2.626289
   18.500000    1.657990    2.271574    2.553529
   19.000000    1.596408    2.075016    2.514920
   19.500000    1.576773    1.863739    2.212027
   20.000000    1.360634    1.755010    1.920954
   20.500000    1.272852    1.521491    1.794217
   21.000000    1.129905    1.444596    1.675236
   21.500000    0.985473    1.323541    1.517479
   22.000000    0.894100    1.261516    1.365353
   22.500000    0.825450    1.118051    1.168053
   23.000000    0.797451    1.007340    1.090314
```

Every transition under 30 eV was moved up by the 1.243 eV that brings the gap to HSE06's, with its dipole kept, and ε₁ was found again. That takes the mean static permittivity from 2.87 to 2.69, with principal values from 2.55 to 2.84.

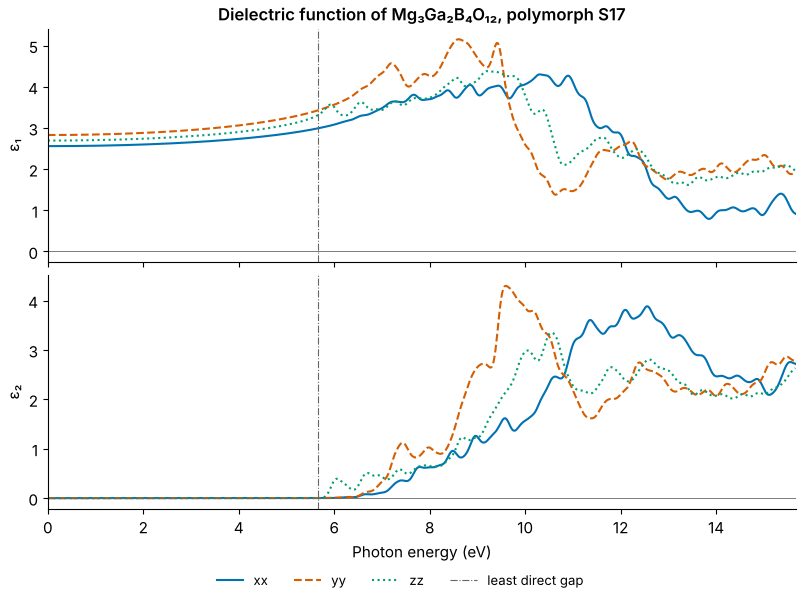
The real (top) and imaginary (bottom) diagonal parts of the dielectric tensor from independent transitions in r²SCAN+rVV10, moved up by 1.24 eV to HSE06's gap, smoothed by 0.05 eV.

The table gives the tensor that results, in the axes above, each value as a mean over 0.02 eV. The complex index is n + ik = √ε, the absorption coefficient is α = 4πk/λ, and the reflectance face on is |(√ε − 1)/(√ε + 1)|². In the table n, k and α are those of the mean of the tensor's diagonal, and R is the mean over its three principal polarisations.

| Energy (eV) | ε₁ xx | ε₁ yy | ε₁ zz | ε₁ xy | ε₁ xz | ε₁ yz | ε₂ xx | ε₂ yy | ε₂ zz | ε₂ xy | ε₂ xz | ε₂ yz | n | k | α (1/µm) | R (%) |
| --- | --- | --- | --- | --- | --- | --- | --- | --- | --- | --- | --- | --- | --- | --- | --- | --- |
| 0.0 | 2.56 | 2.83 | 2.69 | 0.05 | 0.01 | -0.01 | 0.00 | 0.00 | 0.00 | 0.00 | 0.00 | 0.00 | 1.641 | 0.000 | 0.00 | 5.9 |
| 0.5 | 2.56 | 2.83 | 2.70 | 0.05 | 0.01 | -0.01 | 0.00 | 0.00 | 0.00 | 0.00 | 0.00 | 0.00 | 1.642 | 0.000 | 0.00 | 5.9 |
| 1.0 | 2.57 | 2.84 | 2.70 | 0.05 | 0.01 | -0.02 | 0.00 | 0.00 | 0.00 | 0.00 | 0.00 | 0.00 | 1.644 | 0.000 | 0.00 | 5.9 |
| 1.5 | 2.58 | 2.86 | 2.72 | 0.05 | 0.01 | -0.02 | 0.00 | 0.00 | 0.00 | 0.00 | 0.00 | 0.00 | 1.649 | 0.000 | 0.00 | 6.0 |
| 2.0 | 2.60 | 2.88 | 2.74 | 0.06 | 0.01 | -0.02 | 0.00 | 0.00 | 0.00 | 0.00 | 0.00 | 0.00 | 1.655 | 0.000 | 0.00 | 6.1 |
| 2.5 | 2.62 | 2.91 | 2.76 | 0.06 | 0.01 | -0.02 | 0.00 | 0.00 | 0.00 | 0.00 | 0.00 | 0.00 | 1.663 | 0.000 | 0.00 | 6.2 |
| 3.0 | 2.65 | 2.95 | 2.80 | 0.06 | 0.01 | -0.02 | 0.00 | 0.00 | 0.00 | 0.00 | 0.00 | 0.00 | 1.673 | 0.000 | 0.00 | 6.3 |
| 3.5 | 2.69 | 3.00 | 2.84 | 0.06 | 0.01 | -0.02 | 0.00 | 0.00 | 0.00 | 0.00 | 0.00 | 0.00 | 1.686 | 0.000 | 0.00 | 6.5 |
| 4.0 | 2.73 | 3.06 | 2.90 | 0.06 | 0.02 | -0.02 | 0.00 | 0.00 | 0.00 | 0.00 | 0.00 | 0.00 | 1.702 | 0.000 | 0.00 | 6.8 |
| 4.5 | 2.79 | 3.14 | 2.97 | 0.07 | 0.02 | -0.02 | 0.00 | 0.00 | 0.00 | 0.00 | 0.00 | 0.00 | 1.723 | 0.000 | 0.00 | 7.0 |
| 4.7 | 2.82 | 3.18 | 3.01 | 0.07 | 0.02 | -0.02 | 0.00 | 0.00 | 0.00 | 0.00 | 0.00 | 0.00 | 1.732 | 0.000 | 0.00 | 7.2 |
| 4.8 | 2.83 | 3.20 | 3.03 | 0.07 | 0.02 | -0.02 | 0.00 | 0.00 | 0.00 | 0.00 | 0.00 | 0.00 | 1.738 | 0.000 | 0.00 | 7.3 |
| 4.9 | 2.85 | 3.22 | 3.05 | 0.07 | 0.02 | -0.02 | 0.00 | 0.00 | 0.00 | 0.00 | 0.00 | 0.00 | 1.743 | 0.000 | 0.00 | 7.3 |
| 5.0 | 2.86 | 3.24 | 3.07 | 0.07 | 0.02 | -0.02 | 0.00 | 0.00 | 0.00 | 0.00 | 0.00 | 0.00 | 1.749 | 0.000 | 0.00 | 7.4 |
| 5.1 | 2.88 | 3.26 | 3.10 | 0.07 | 0.02 | -0.02 | 0.00 | 0.00 | 0.00 | 0.00 | 0.00 | 0.00 | 1.755 | 0.000 | 0.00 | 7.5 |
| 5.2 | 2.90 | 3.29 | 3.13 | 0.07 | 0.02 | -0.02 | 0.00 | 0.00 | 0.00 | 0.00 | 0.00 | 0.00 | 1.762 | 0.000 | 0.00 | 7.6 |
| 5.3 | 2.91 | 3.31 | 3.15 | 0.07 | 0.02 | -0.02 | 0.00 | 0.00 | 0.00 | 0.00 | 0.00 | 0.00 | 1.769 | 0.000 | 0.00 | 7.7 |
| 5.4 | 2.93 | 3.34 | 3.19 | 0.08 | 0.02 | -0.02 | 0.00 | 0.00 | 0.00 | 0.00 | 0.00 | 0.00 | 1.776 | 0.000 | 0.00 | 7.8 |
| 5.5 | 2.95 | 3.37 | 3.23 | 0.08 | 0.02 | -0.02 | 0.00 | 0.00 | 0.00 | 0.00 | 0.00 | 0.00 | 1.785 | 0.000 | 0.00 | 7.9 |
| 5.6 | 2.98 | 3.41 | 3.27 | 0.08 | 0.02 | -0.03 | 0.00 | 0.00 | 0.00 | 0.00 | 0.00 | 0.00 | 1.794 | 0.000 | 0.00 | 8.1 |
| 5.7 | 3.00 | 3.44 | 3.34 | 0.08 | 0.02 | -0.03 | 0.00 | 0.00 | 0.00 | 0.00 | 0.00 | 0.00 | 1.805 | 0.000 | 0.00 | 8.2 |
| 5.8 | 3.02 | 3.48 | 3.44 | 0.08 | 0.01 | -0.02 | 0.00 | 0.00 | 0.01 | 0.00 | 0.00 | 0.00 | 1.821 | 0.001 | 0.08 | 8.5 |
| 5.9 | 3.05 | 3.52 | 3.59 | 0.09 | 0.01 | -0.03 | 0.00 | 0.00 | 0.14 | 0.00 | 0.00 | 0.01 | 1.840 | 0.013 | 0.80 | 8.7 |
| 6.0 | 3.08 | 3.56 | 3.52 | 0.09 | 0.01 | -0.04 | 0.00 | 0.01 | 0.39 | 0.00 | -0.01 | -0.01 | 1.841 | 0.037 | 2.22 | 8.8 |
| 6.1 | 3.11 | 3.61 | 3.33 | 0.09 | 0.02 | -0.02 | 0.00 | 0.01 | 0.38 | 0.00 | -0.01 | -0.02 | 1.831 | 0.036 | 2.24 | 8.7 |
| 6.2 | 3.15 | 3.66 | 3.30 | 0.09 | 0.02 | -0.02 | 0.01 | 0.01 | 0.31 | 0.01 | 0.00 | 0.01 | 1.837 | 0.030 | 1.90 | 8.7 |
| 6.3 | 3.18 | 3.72 | 3.31 | 0.09 | 0.02 | -0.03 | 0.03 | 0.02 | 0.22 | 0.01 | -0.02 | 0.01 | 1.844 | 0.024 | 1.54 | 8.8 |
| 6.4 | 3.21 | 3.79 | 3.43 | 0.09 | 0.04 | -0.04 | 0.02 | 0.02 | 0.15 | 0.00 | -0.01 | 0.01 | 1.865 | 0.016 | 1.07 | 9.1 |
| 6.5 | 3.28 | 3.89 | 3.61 | 0.10 | 0.02 | -0.05 | 0.03 | 0.03 | 0.23 | 0.01 | 0.00 | -0.01 | 1.895 | 0.025 | 1.68 | 9.6 |
| 6.6 | 3.31 | 3.97 | 3.63 | 0.09 | 0.02 | -0.05 | 0.08 | 0.10 | 0.45 | 0.01 | -0.01 | -0.03 | 1.908 | 0.055 | 3.65 | 9.8 |
| 6.7 | 3.32 | 4.02 | 3.48 | 0.09 | 0.02 | -0.02 | 0.08 | 0.13 | 0.53 | 0.00 | 0.00 | -0.04 | 1.899 | 0.065 | 4.43 | 9.7 |
| 6.8 | 3.37 | 4.12 | 3.43 | 0.10 | 0.00 | 0.01 | 0.07 | 0.14 | 0.45 | -0.01 | -0.01 | -0.02 | 1.909 | 0.058 | 3.98 | 9.8 |
| 6.9 | 3.43 | 4.25 | 3.47 | 0.12 | 0.02 | 0.01 | 0.09 | 0.23 | 0.47 | -0.02 | -0.05 | 0.02 | 1.929 | 0.069 | 4.80 | 10.1 |
| 7.0 | 3.47 | 4.33 | 3.42 | 0.14 | 0.05 | -0.02 | 0.11 | 0.34 | 0.43 | -0.02 | -0.02 | 0.05 | 1.935 | 0.076 | 5.41 | 10.2 |
| 7.1 | 3.56 | 4.45 | 3.51 | 0.17 | 0.02 | -0.05 | 0.13 | 0.40 | 0.37 | 0.02 | -0.02 | 0.03 | 1.961 | 0.076 | 5.46 | 10.6 |
| 7.2 | 3.65 | 4.62 | 3.62 | 0.17 | 0.05 | -0.05 | 0.23 | 0.69 | 0.41 | 0.05 | -0.07 | 0.06 | 1.993 | 0.111 | 8.11 | 11.1 |
| 7.3 | 3.64 | 4.47 | 3.67 | 0.16 | 0.10 | -0.13 | 0.32 | 0.97 | 0.56 | 0.08 | -0.02 | 0.01 | 1.987 | 0.155 | 11.44 | 11.1 |
| 7.4 | 3.62 | 4.30 | 3.54 | 0.13 | 0.06 | -0.08 | 0.37 | 1.14 | 0.59 | 0.10 | 0.00 | -0.07 | 1.963 | 0.179 | 13.39 | 10.9 |
| 7.5 | 3.64 | 4.01 | 3.56 | 0.09 | 0.08 | -0.01 | 0.34 | 1.08 | 0.49 | 0.08 | -0.03 | -0.03 | 1.940 | 0.164 | 12.46 | 10.5 |
| 7.6 | 3.78 | 4.00 | 3.69 | 0.10 | 0.11 | -0.03 | 0.37 | 0.87 | 0.50 | 0.08 | 0.00 | 0.03 | 1.961 | 0.148 | 11.42 | 10.8 |
| 7.7 | 3.82 | 4.14 | 3.73 | 0.05 | 0.09 | -0.09 | 0.58 | 0.81 | 0.61 | 0.07 | 0.04 | 0.05 | 1.982 | 0.168 | 13.13 | 11.1 |
| 7.8 | 3.68 | 4.26 | 3.71 | 0.06 | 0.08 | -0.13 | 0.64 | 0.85 | 0.65 | 0.00 | 0.03 | -0.02 | 1.979 | 0.181 | 14.30 | 11.1 |
| 7.9 | 3.69 | 4.33 | 3.71 | 0.12 | 0.07 | -0.07 | 0.60 | 0.98 | 0.67 | 0.00 | 0.05 | -0.06 | 1.986 | 0.189 | 15.15 | 11.2 |
| 8.0 | 3.69 | 4.24 | 3.72 | 0.16 | 0.05 | -0.06 | 0.63 | 1.05 | 0.64 | 0.00 | 0.04 | -0.01 | 1.981 | 0.195 | 15.83 | 11.2 |
| 8.1 | 3.74 | 4.27 | 3.79 | 0.21 | 0.05 | -0.08 | 0.62 | 0.94 | 0.64 | 0.06 | 0.03 | 0.00 | 1.992 | 0.184 | 15.10 | 11.3 |
| 8.2 | 3.78 | 4.41 | 3.87 | 0.15 | 0.05 | -0.12 | 0.67 | 0.89 | 0.63 | 0.14 | 0.02 | -0.01 | 2.014 | 0.182 | 15.14 | 11.6 |
| 8.3 | 3.86 | 4.65 | 4.00 | 0.09 | 0.09 | -0.13 | 0.68 | 0.91 | 0.69 | 0.09 | 0.00 | -0.05 | 2.050 | 0.185 | 15.60 | 12.1 |
| 8.4 | 3.95 | 4.89 | 4.07 | 0.12 | 0.10 | -0.12 | 0.88 | 1.08 | 0.80 | 0.07 | 0.07 | -0.06 | 2.086 | 0.220 | 18.70 | 12.8 |
| 8.5 | 3.76 | 5.08 | 4.18 | 0.12 | 0.03 | -0.14 | 0.99 | 1.33 | 0.87 | 0.08 | 0.08 | -0.07 | 2.098 | 0.254 | 21.87 | 13.1 |
| 8.6 | 3.73 | 5.18 | 4.24 | 0.11 | 0.04 | -0.15 | 0.82 | 1.68 | 1.15 | 0.08 | 0.03 | -0.14 | 2.113 | 0.289 | 25.18 | 13.4 |
| 8.7 | 3.90 | 5.11 | 4.01 | 0.09 | 0.07 | -0.08 | 0.83 | 1.98 | 1.26 | 0.06 | 0.06 | -0.16 | 2.108 | 0.322 | 28.35 | 13.6 |
| 8.8 | 4.03 | 5.06 | 4.02 | 0.14 | 0.02 | -0.09 | 0.94 | 2.27 | 1.15 | 0.00 | 0.07 | -0.16 | 2.119 | 0.342 | 30.54 | 13.9 |
| 8.9 | 4.05 | 4.88 | 4.10 | 0.19 | 0.01 | -0.04 | 1.23 | 2.52 | 1.22 | 0.08 | 0.01 | -0.24 | 2.120 | 0.390 | 35.20 | 14.2 |
| 9.0 | 3.77 | 4.70 | 4.13 | 0.11 | 0.07 | 0.11 | 1.27 | 2.66 | 1.22 | 0.06 | -0.02 | -0.21 | 2.090 | 0.410 | 37.43 | 14.0 |
| 9.1 | 3.81 | 4.54 | 4.32 | 0.18 | 0.13 | 0.13 | 1.10 | 2.72 | 1.29 | -0.04 | -0.01 | -0.05 | 2.095 | 0.407 | 37.53 | 14.1 |
| 9.2 | 3.95 | 4.43 | 4.39 | 0.32 | 0.18 | 0.04 | 1.15 | 2.72 | 1.53 | -0.03 | 0.08 | 0.05 | 2.107 | 0.427 | 39.80 | 14.4 |
| 9.3 | 3.99 | 4.62 | 4.36 | 0.46 | 0.13 | -0.11 | 1.27 | 2.57 | 1.69 | 0.09 | 0.18 | 0.04 | 2.125 | 0.434 | 40.94 | 14.6 |
| 9.4 | 4.02 | 5.19 | 4.36 | 0.48 | 0.02 | -0.15 | 1.35 | 3.10 | 1.85 | 0.33 | 0.20 | -0.09 | 2.181 | 0.482 | 45.90 | 15.6 |
| 9.5 | 4.02 | 4.76 | 4.33 | 0.31 | -0.08 | -0.14 | 1.55 | 4.19 | 2.03 | 0.48 | 0.10 | -0.14 | 2.173 | 0.596 | 57.35 | 16.6 |
| 9.6 | 3.78 | 3.88 | 4.26 | 0.15 | 0.04 | -0.16 | 1.66 | 4.31 | 2.15 | 0.49 | -0.03 | -0.22 | 2.096 | 0.646 | 62.83 | 16.4 |
| 9.7 | 3.69 | 3.42 | 4.25 | 0.05 | 0.16 | -0.09 | 1.40 | 4.25 | 2.28 | 0.42 | 0.08 | -0.36 | 2.050 | 0.645 | 63.37 | 16.1 |
| 9.8 | 3.93 | 3.04 | 4.27 | 0.05 | 0.12 | 0.10 | 1.35 | 4.07 | 2.50 | 0.34 | 0.23 | -0.41 | 2.040 | 0.647 | 64.27 | 16.3 |
| 9.9 | 4.03 | 2.84 | 4.10 | 0.09 | -0.05 | 0.24 | 1.49 | 3.97 | 2.82 | 0.38 | 0.27 | -0.30 | 2.030 | 0.681 | 68.30 | 16.6 |
| 10.0 | 4.05 | 2.56 | 3.79 | 0.04 | -0.16 | 0.29 | 1.57 | 3.86 | 2.98 | 0.39 | 0.13 | -0.24 | 1.990 | 0.703 | 71.30 | 16.5 |
| 10.1 | 4.12 | 2.49 | 3.48 | 0.05 | -0.06 | 0.40 | 1.64 | 3.76 | 3.00 | 0.39 | -0.01 | -0.12 | 1.967 | 0.711 | 72.83 | 16.4 |
| 10.2 | 4.21 | 2.17 | 3.30 | 0.04 | 0.06 | 0.36 | 1.71 | 3.81 | 2.81 | 0.42 | 0.05 | 0.06 | 1.935 | 0.717 | 74.14 | 16.3 |
| 10.3 | 4.33 | 1.88 | 3.43 | 0.05 | 0.02 | 0.31 | 1.95 | 3.54 | 2.76 | 0.48 | 0.16 | 0.21 | 1.929 | 0.713 | 74.39 | 16.2 |
| 10.4 | 4.27 | 1.83 | 3.46 | -0.05 | -0.07 | 0.07 | 2.11 | 3.34 | 3.07 | 0.60 | 0.12 | 0.34 | 1.931 | 0.735 | 77.50 | 16.4 |
| 10.5 | 4.27 | 1.65 | 3.10 | -0.22 | -0.02 | -0.16 | 2.33 | 3.32 | 3.36 | 0.59 | 0.06 | 0.19 | 1.905 | 0.788 | 83.87 | 17.0 |
| 10.6 | 4.09 | 1.35 | 2.67 | -0.31 | 0.00 | -0.16 | 2.48 | 3.00 | 3.35 | 0.54 | 0.14 | 0.00 | 1.830 | 0.803 | 86.31 | 16.7 |
| 10.7 | 3.98 | 1.42 | 2.24 | -0.37 | -0.10 | -0.12 | 2.43 | 2.61 | 3.16 | 0.48 | 0.13 | -0.07 | 1.772 | 0.771 | 83.65 | 15.6 |
| 10.8 | 4.15 | 1.53 | 2.08 | -0.45 | -0.05 | -0.08 | 2.42 | 2.50 | 2.73 | 0.44 | 0.05 | -0.16 | 1.763 | 0.722 | 79.08 | 14.7 |
| 10.9 | 4.32 | 1.48 | 2.13 | -0.51 | -0.03 | 0.04 | 2.75 | 2.40 | 2.47 | 0.36 | 0.10 | -0.20 | 1.776 | 0.715 | 78.94 | 14.5 |
| 11.0 | 4.12 | 1.45 | 2.22 | -0.53 | -0.04 | 0.12 | 3.15 | 2.18 | 2.26 | 0.27 | 0.11 | -0.14 | 1.764 | 0.717 | 79.96 | 14.0 |
| 11.1 | 3.83 | 1.52 | 2.37 | -0.53 | -0.09 | 0.15 | 3.24 | 1.96 | 2.18 | 0.20 | 0.14 | -0.08 | 1.752 | 0.703 | 79.05 | 13.4 |
| 11.2 | 3.76 | 1.66 | 2.44 | -0.55 | -0.16 | 0.13 | 3.28 | 1.74 | 2.18 | 0.18 | 0.11 | -0.03 | 1.757 | 0.683 | 77.52 | 12.9 |
| 11.3 | 3.64 | 1.91 | 2.49 | -0.63 | -0.18 | 0.13 | 3.57 | 1.62 | 2.13 | 0.06 | 0.03 | -0.04 | 1.776 | 0.687 | 78.73 | 12.9 |
| 11.4 | 3.19 | 2.12 | 2.61 | -0.55 | -0.15 | 0.17 | 3.61 | 1.61 | 2.11 | -0.10 | -0.03 | 0.00 | 1.766 | 0.692 | 79.92 | 12.8 |
| 11.5 | 3.03 | 2.36 | 2.76 | -0.43 | -0.06 | 0.13 | 3.44 | 1.67 | 2.22 | -0.07 | -0.08 | 0.08 | 1.785 | 0.685 | 79.84 | 13.0 |
| 11.6 | 2.97 | 2.47 | 2.76 | -0.44 | -0.01 | 0.10 | 3.32 | 1.85 | 2.35 | -0.03 | 0.00 | 0.07 | 1.794 | 0.699 | 82.13 | 13.4 |
| 11.7 | 3.09 | 2.46 | 2.76 | -0.50 | -0.03 | 0.08 | 3.37 | 1.98 | 2.56 | -0.02 | 0.02 | 0.10 | 1.816 | 0.726 | 86.10 | 14.0 |
| 11.8 | 2.91 | 2.43 | 2.50 | -0.61 | -0.06 | 0.03 | 3.50 | 2.01 | 2.68 | -0.11 | 0.03 | 0.11 | 1.788 | 0.764 | 91.37 | 14.3 |
| 11.9 | 2.89 | 2.48 | 2.36 | -0.62 | -0.06 | -0.01 | 3.46 | 2.00 | 2.60 | -0.30 | -0.01 | 0.09 | 1.775 | 0.757 | 91.27 | 14.0 |
| 12.0 | 2.88 | 2.58 | 2.26 | -0.51 | -0.01 | -0.04 | 3.67 | 2.10 | 2.50 | -0.43 | 0.00 | 0.04 | 1.781 | 0.774 | 94.08 | 14.3 |
| 12.1 | 2.56 | 2.58 | 2.30 | -0.39 | -0.03 | 0.02 | 3.87 | 2.19 | 2.37 | -0.52 | 0.06 | 0.01 | 1.765 | 0.796 | 97.63 | 14.5 |
| 12.2 | 2.29 | 2.69 | 2.40 | -0.22 | -0.08 | 0.01 | 3.65 | 2.32 | 2.36 | -0.51 | 0.05 | 0.08 | 1.756 | 0.791 | 97.75 | 14.5 |
| 12.3 | 2.34 | 2.62 | 2.49 | -0.13 | -0.09 | -0.06 | 3.64 | 2.65 | 2.45 | -0.43 | 0.01 | 0.08 | 1.776 | 0.820 | 102.19 | 15.2 |
| 12.4 | 2.25 | 2.28 | 2.46 | -0.14 | -0.09 | -0.12 | 3.67 | 2.78 | 2.61 | -0.35 | 0.01 | 0.06 | 1.754 | 0.862 | 108.33 | 15.7 |
| 12.5 | 2.16 | 2.08 | 2.36 | -0.17 | -0.14 | -0.20 | 3.86 | 2.63 | 2.75 | -0.36 | -0.09 | -0.04 | 1.729 | 0.890 | 112.80 | 16.0 |
| 12.6 | 1.76 | 2.05 | 2.16 | -0.19 | 0.05 | -0.11 | 3.89 | 2.59 | 2.82 | -0.38 | -0.16 | -0.21 | 1.684 | 0.921 | 117.57 | 16.2 |
| 12.7 | 1.58 | 1.95 | 1.95 | -0.20 | 0.12 | 0.06 | 3.64 | 2.56 | 2.75 | -0.50 | 0.00 | -0.17 | 1.632 | 0.914 | 117.71 | 15.8 |
| 12.8 | 1.54 | 1.87 | 1.91 | -0.04 | 0.06 | 0.01 | 3.59 | 2.50 | 2.64 | -0.60 | 0.06 | -0.06 | 1.609 | 0.904 | 117.31 | 15.5 |
| 12.9 | 1.38 | 1.77 | 1.86 | 0.13 | 0.04 | -0.03 | 3.52 | 2.43 | 2.62 | -0.52 | 0.08 | -0.19 | 1.578 | 0.906 | 118.46 | 15.4 |
| 13.0 | 1.25 | 1.74 | 1.76 | 0.16 | 0.01 | 0.13 | 3.34 | 2.26 | 2.60 | -0.42 | 0.10 | -0.23 | 1.540 | 0.888 | 116.95 | 15.0 |
| 13.1 | 1.34 | 1.83 | 1.65 | 0.17 | 0.02 | 0.22 | 3.21 | 2.15 | 2.49 | -0.37 | 0.12 | -0.11 | 1.530 | 0.855 | 113.56 | 14.3 |
| 13.2 | 1.29 | 1.94 | 1.65 | 0.17 | -0.06 | 0.21 | 3.32 | 2.16 | 2.35 | -0.31 | 0.20 | 0.01 | 1.534 | 0.851 | 113.84 | 14.3 |
| 13.3 | 1.11 | 1.93 | 1.69 | 0.14 | -0.17 | 0.11 | 3.27 | 2.24 | 2.33 | -0.32 | 0.15 | 0.06 | 1.522 | 0.858 | 115.70 | 14.4 |
| 13.4 | 0.97 | 1.87 | 1.59 | 0.19 | -0.19 | 0.05 | 3.13 | 2.22 | 2.26 | -0.33 | 0.07 | -0.01 | 1.486 | 0.854 | 116.01 | 14.3 |
| 13.5 | 0.95 | 1.85 | 1.67 | 0.19 | -0.21 | 0.09 | 2.96 | 2.13 | 2.08 | -0.28 | 0.02 | -0.07 | 1.467 | 0.814 | 111.37 | 13.5 |
| 13.6 | 1.00 | 1.94 | 1.82 | 0.19 | -0.18 | 0.19 | 2.88 | 2.08 | 2.11 | -0.32 | -0.07 | -0.06 | 1.488 | 0.792 | 109.20 | 13.2 |
| 13.7 | 0.96 | 2.01 | 1.79 | 0.29 | -0.10 | 0.22 | 2.90 | 2.12 | 2.20 | -0.30 | -0.04 | 0.05 | 1.495 | 0.806 | 111.85 | 13.6 |
| 13.8 | 0.80 | 2.00 | 1.71 | 0.31 | -0.17 | 0.17 | 2.80 | 2.21 | 2.15 | -0.21 | -0.04 | 0.13 | 1.470 | 0.812 | 113.50 | 13.7 |
| 13.9 | 0.79 | 1.90 | 1.75 | 0.29 | -0.12 | 0.10 | 2.55 | 2.15 | 2.07 | -0.16 | -0.13 | 0.15 | 1.446 | 0.781 | 109.98 | 12.9 |
| 14.0 | 0.95 | 2.01 | 1.81 | 0.25 | -0.06 | 0.05 | 2.45 | 2.03 | 2.07 | -0.12 | -0.11 | 0.15 | 1.465 | 0.745 | 105.65 | 12.2 |
| 14.1 | 1.01 | 2.17 | 1.82 | 0.21 | -0.04 | 0.00 | 2.49 | 2.16 | 2.11 | -0.14 | -0.10 | 0.11 | 1.495 | 0.754 | 107.75 | 12.5 |
| 14.2 | 0.99 | 2.07 | 1.77 | 0.21 | -0.01 | 0.04 | 2.45 | 2.33 | 2.08 | -0.15 | -0.07 | 0.07 | 1.484 | 0.770 | 110.80 | 12.7 |
| 14.3 | 1.06 | 1.95 | 1.81 | 0.22 | -0.05 | 0.02 | 2.41 | 2.30 | 2.02 | -0.18 | -0.03 | 0.16 | 1.477 | 0.759 | 110.05 | 12.4 |
| 14.4 | 1.08 | 1.91 | 1.89 | 0.27 | -0.07 | -0.09 | 2.48 | 2.18 | 2.02 | -0.22 | -0.08 | 0.11 | 1.480 | 0.753 | 109.86 | 12.3 |
| 14.5 | 0.98 | 2.01 | 1.92 | 0.38 | -0.02 | -0.08 | 2.47 | 2.10 | 2.10 | -0.16 | -0.11 | 0.02 | 1.483 | 0.749 | 110.09 | 12.5 |
| 14.6 | 0.97 | 2.14 | 1.86 | 0.36 | 0.01 | -0.04 | 2.37 | 2.11 | 2.11 | -0.05 | -0.09 | -0.02 | 1.484 | 0.741 | 109.58 | 12.4 |
| 14.7 | 1.03 | 2.24 | 1.89 | 0.32 | 0.03 | 0.02 | 2.34 | 2.22 | 2.05 | -0.01 | -0.05 | -0.03 | 1.502 | 0.733 | 109.23 | 12.3 |
| 14.8 | 1.07 | 2.22 | 1.96 | 0.27 | -0.01 | 0.04 | 2.39 | 2.33 | 2.09 | 0.01 | -0.04 | 0.03 | 1.520 | 0.747 | 112.11 | 12.6 |
| 14.9 | 0.92 | 2.24 | 1.93 | 0.25 | 0.01 | 0.00 | 2.43 | 2.33 | 2.15 | -0.03 | -0.06 | 0.03 | 1.510 | 0.763 | 115.19 | 12.9 |
| 15.0 | 0.86 | 2.37 | 1.95 | 0.28 | 0.01 | 0.03 | 2.19 | 2.49 | 2.09 | -0.03 | -0.04 | 0.01 | 1.511 | 0.746 | 113.45 | 12.7 |
| 15.1 | 1.07 | 2.27 | 2.04 | 0.28 | 0.03 | 0.02 | 2.07 | 2.74 | 2.15 | 0.00 | -0.05 | 0.07 | 1.537 | 0.754 | 115.38 | 12.6 |
| 15.2 | 1.25 | 2.06 | 2.03 | 0.27 | 0.03 | -0.04 | 2.13 | 2.76 | 2.23 | 0.00 | -0.01 | 0.04 | 1.540 | 0.770 | 118.61 | 12.8 |
| 15.3 | 1.39 | 2.05 | 2.05 | 0.28 | 0.00 | -0.02 | 2.27 | 2.67 | 2.25 | 0.00 | -0.01 | -0.01 | 1.557 | 0.770 | 119.38 | 12.9 |
| 15.4 | 1.41 | 2.10 | 2.08 | 0.29 | 0.00 | 0.00 | 2.53 | 2.82 | 2.33 | 0.04 | -0.02 | -0.01 | 1.586 | 0.806 | 125.88 | 13.8 |
| 15.5 | 1.21 | 1.90 | 2.10 | 0.27 | -0.01 | 0.02 | 2.76 | 2.89 | 2.45 | 0.05 | -0.02 | -0.02 | 1.573 | 0.858 | 134.79 | 14.8 |
| 15.6 | 0.96 | 1.87 | 2.02 | 0.27 | 0.02 | 0.03 | 2.74 | 2.77 | 2.59 | 0.06 | -0.03 | 0.00 | 1.544 | 0.875 | 138.38 | 15.1 |
| 16.0 | 0.73 | 1.75 | 1.67 | 0.23 | -0.03 | 0.00 | 2.19 | 2.99 | 2.56 | 0.13 | -0.03 | 0.07 | 1.468 | 0.879 | 142.53 | 14.9 |
| 16.5 | 0.82 | 1.39 | 1.62 | 0.18 | 0.04 | -0.05 | 2.37 | 3.18 | 2.50 | 0.06 | -0.07 | 0.05 | 1.457 | 0.921 | 154.01 | 15.6 |
| 17.0 | 0.64 | 0.96 | 1.47 | 0.22 | 0.14 | 0.05 | 2.47 | 2.97 | 2.77 | 0.12 | 0.02 | 0.11 | 1.405 | 0.974 | 167.83 | 16.9 |
| 17.5 | 0.30 | 0.58 | 1.10 | 0.14 | -0.05 | -0.04 | 2.34 | 3.19 | 2.79 | 0.22 | 0.11 | 0.14 | 1.326 | 1.046 | 185.59 | 18.8 |
| 18.0 | 0.18 | 0.37 | 1.00 | 0.08 | -0.04 | 0.00 | 2.07 | 2.93 | 2.44 | 0.27 | -0.01 | 0.04 | 1.235 | 1.004 | 183.08 | 18.1 |
| 18.5 | 0.16 | 0.03 | 0.76 | -0.03 | -0.02 | -0.13 | 1.84 | 2.63 | 2.89 | 0.28 | 0.03 | -0.01 | 1.181 | 1.040 | 194.92 | 19.5 |
| 19.0 | 0.23 | -0.06 | 0.48 | -0.02 | -0.06 | -0.10 | 1.68 | 2.31 | 2.68 | 0.17 | -0.03 | -0.03 | 1.107 | 1.004 | 193.43 | 18.9 |
| 19.5 | 0.09 | 0.00 | 0.37 | 0.02 | -0.06 | -0.04 | 1.73 | 2.22 | 2.58 | 0.26 | 0.06 | -0.07 | 1.079 | 1.007 | 198.97 | 19.3 |
| 20.0 | 0.08 | -0.18 | 0.18 | -0.10 | -0.03 | 0.03 | 1.56 | 2.17 | 2.61 | 0.24 | -0.02 | -0.08 | 1.035 | 1.022 | 207.09 | 20.2 |
| 20.5 | 0.07 | -0.19 | -0.25 | -0.14 | 0.00 | 0.08 | 1.60 | 1.94 | 2.33 | 0.14 | -0.05 | -0.03 | 0.959 | 1.021 | 212.09 | 21.2 |
| 21.0 | -0.11 | -0.27 | -0.27 | -0.12 | -0.01 | 0.04 | 1.46 | 1.75 | 2.07 | 0.13 | -0.01 | 0.02 | 0.883 | 0.997 | 212.29 | 22.1 |
| 21.5 | -0.13 | -0.33 | -0.38 | -0.13 | -0.01 | -0.02 | 1.38 | 1.64 | 1.91 | 0.08 | -0.02 | -0.01 | 0.832 | 0.987 | 215.07 | 23.1 |
| 22.0 | -0.15 | -0.27 | -0.36 | -0.08 | 0.02 | 0.00 | 1.19 | 1.51 | 1.65 | 0.09 | 0.01 | 0.00 | 0.779 | 0.931 | 207.49 | 22.6 |
| 22.5 | -0.20 | -0.34 | -0.41 | -0.15 | -0.02 | 0.01 | 1.02 | 1.38 | 1.59 | 0.06 | 0.01 | 0.00 | 0.725 | 0.918 | 209.29 | 23.9 |
| 23.0 | -0.13 | -0.29 | -0.45 | -0.14 | 0.00 | 0.01 | 0.93 | 1.28 | 1.43 | 0.03 | -0.03 | -0.03 | 0.691 | 0.876 | 204.31 | 23.6 |
| 23.5 | -0.06 | -0.34 | -0.49 | -0.09 | -0.01 | -0.01 | 0.83 | 1.22 | 1.22 | 0.03 | -0.02 | -0.01 | 0.646 | 0.843 | 200.78 | 24.2 |
| 24.0 | -0.03 | -0.34 | -0.44 | -0.08 | 0.01 | -0.01 | 0.81 | 1.08 | 1.11 | 0.02 | -0.01 | -0.01 | 0.619 | 0.808 | 196.53 | 24.1 |
| 24.5 | 0.00 | -0.29 | -0.52 | -0.08 | 0.03 | 0.02 | 0.75 | 0.92 | 0.91 | 0.01 | -0.02 | -0.03 | 0.562 | 0.765 | 190.05 | 25.5 |

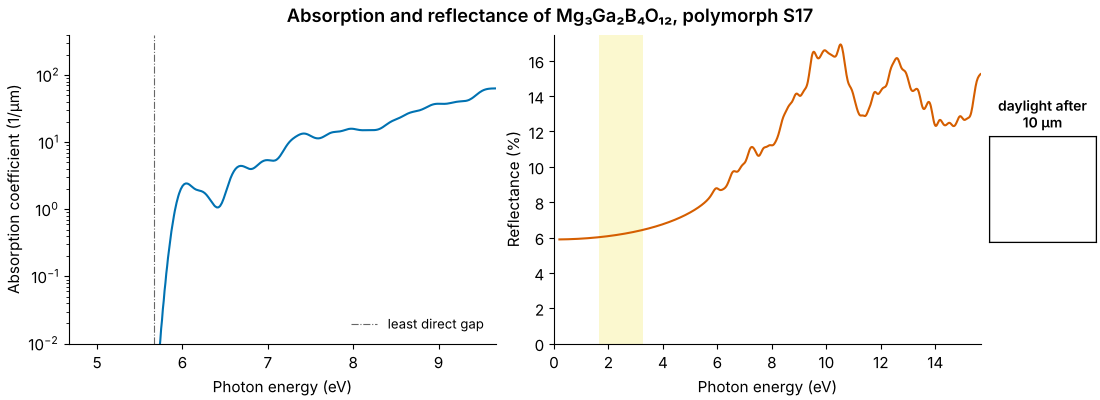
The absorption coefficient of the mean permittivity (left), and the reflectance face on as a mean over polarisations, smoothed by 0.05 eV (middle), moved up by 1.24 eV to HSE06's gap. Yellow marks the visible range. The square is the colour of daylight after 10 µm of the crystal, with no loss to reflection.

Daylight that has passed 10 µm of the crystal has the CIELAB coordinates L* 100, a* 0, b* 0, which is colourless. With no shift it has L* 100, a* 0, b* 0, which is colourless. Daylight and the eye are the CIE's standards, D65 and the observer of 1931.

These are the most prominent peaks of the mean ε₂ between bands below 16 eV, after smoothing by 0.1 eV. The shares are those of the transitions within 0.25 eV of each, by the shells on which they start and end.

| Energy (eV) | ε₂ | Largest shares |
| --- | --- | --- |
| 10.52 | 2.92 | O p → Ga s 33%, O p → O p 22% and O p → B p 21% |
| 12.54 | 3.06 | O p → Ga s 34%, O p → O p 18% and O p → B p 13% |


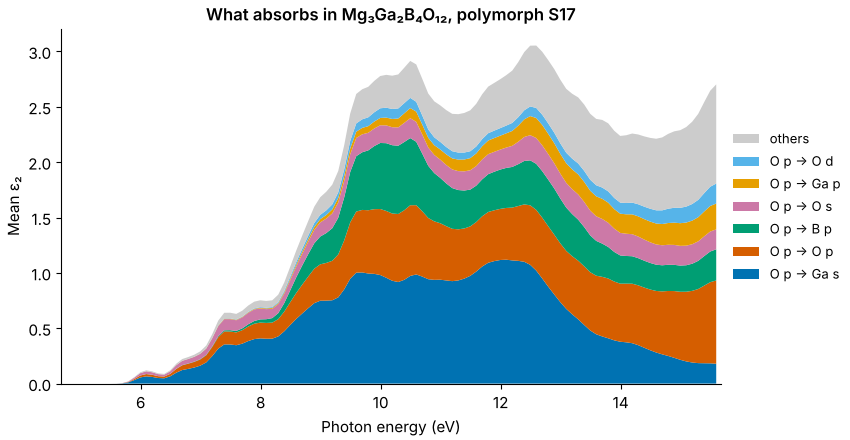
The mean ε₂, moved up by 1.24 eV to HSE06's gap, smoothed by 0.1 eV and split by the shells on which its transitions start and end. The shares are those at the coarser mesh's points, by the states' weights in the atoms' spheres.

#### Energy loss and films

A fast electron loses energy in proportion to −Im(1/ε), which peaks at a plasmon, where ε₁ passes through zero. A peak at which ε₁ stays far from zero comes from transitions between bands, and the main plasmon can lie above the range shown. Local fields, which are left out, move such peaks, and transitions above 30 eV count here only by their static part. The curve is highest near the end of its range, and isn't reliable there, since local fields can damp such a rise strongly and the calculated bands are running out.

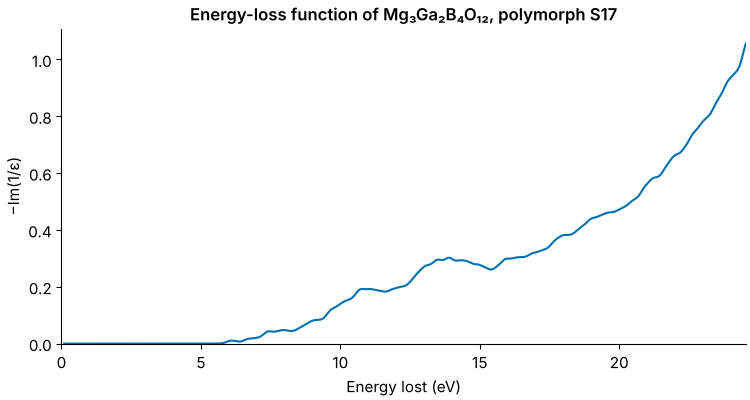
The loss function of the mean permittivity, as fast electrons would see it at small angles, moved up by 1.24 eV to HSE06's gap, smoothed by 0.1 eV.

A free-standing film of thickness d passes the share |(1 − r²) e^(iδ) / (1 − r² e^(2iδ))|² of the light, with r = (√ε − 1)/(√ε + 1) and δ = 2π √ε d/λ. The table gives it in %, for the mean permittivity.

| Wavelength (nm) | 50 nm | 200 nm | 1000 nm |
| --- | --- | --- | --- |
| 193 | 93.5 | 74.3 | 26.7 |
| 248 | 81.9 | 91.0 | 96.6 |
| 355 | 77.1 | 97.2 | 77.0 |
| 405 | 78.8 | 81.5 | 86.0 |
| 486 | 82.1 | 80.8 | 94.3 |
| 589 | 85.8 | 96.1 | 80.8 |
| 656 | 87.8 | 100.0 | 99.6 |
| 1064 | 94.5 | 81.1 | 97.8 |
| 1550 | 97.2 | 79.8 | 96.5 |
| 2500 | 98.9 | 87.4 | 84.4 |

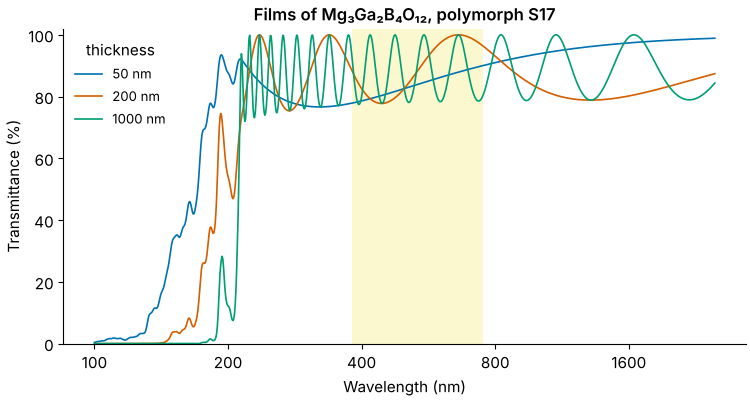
The transmittance of free-standing films of fine grains, with their interference fringes, moved up by 1.24 eV to HSE06's gap. Yellow marks the visible range.

#### Refractive index

Under the gap the principal indices are the roots of the tensor's eigenvalues, and the birefringence is the greatest less the least. The lattice's part, which lowers the index in the infrared, is left out.

| Wavelength (nm) | Least | Middle | Greatest | Mean | Birefringence |
| --- | --- | --- | --- | --- | --- |
| 248 | 1.687 | 1.753 | 1.804 | 1.748 | 0.116 |
| 355 | 1.635 | 1.686 | 1.735 | 1.686 | 0.100 |
| 405 | 1.625 | 1.675 | 1.722 | 1.674 | 0.097 |
| 486 | 1.616 | 1.664 | 1.710 | 1.663 | 0.094 |
| 589 | 1.609 | 1.656 | 1.702 | 1.656 | 0.093 |
| 656 | 1.607 | 1.653 | 1.698 | 1.653 | 0.092 |
| 1064 | 1.600 | 1.646 | 1.690 | 1.645 | 0.090 |
| 1550 | 1.598 | 1.643 | 1.687 | 1.643 | 0.090 |
| 2500 | 1.597 | 1.642 | 1.686 | 1.641 | 0.089 |
| 5000 | 1.596 | 1.641 | 1.685 | 1.641 | 0.089 |

The Abbe number is (n₅₈₉ − 1)/(n₄₈₆ − n₆₅₆) = 0.6558/0.01054 = 62. Infrared phonons and excitons, which are missing, would both lower it.

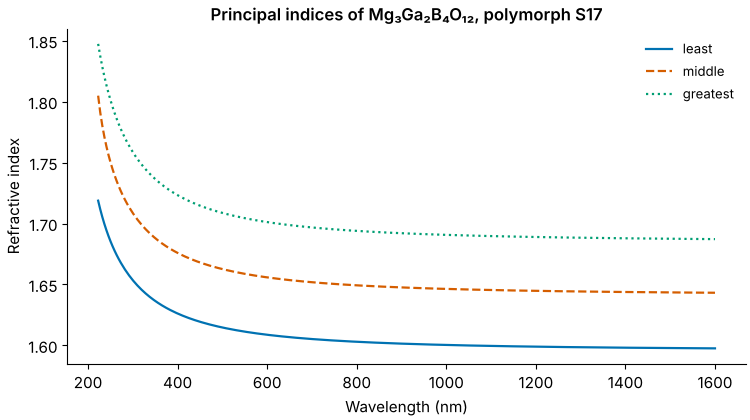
The three principal refractive indices where the crystal doesn't absorb by direct transitions, moved up by 1.24 eV to HSE06's gap. The lattice's part is left out.

Up to 4.25 eV the mean permittivity fits Sellmeier's form n² = 1.6373 + 1.0559 λ²/(λ² − 0.01564), with λ in µm, and misses by 8.1e-05 as a root mean square. From it come the group index, n − λ dn/dλ, and the dispersion of the group velocity, λ³/(2πc²) d²n/dλ². The lattice's part, which turns the dispersion negative in the infrared, is left out.

| Wavelength (nm) | Index | Group index | Dispersion (fs²/mm) |
| --- | --- | --- | --- |
| 355 | 1.686 | 1.787 | 223 |
| 405 | 1.675 | 1.748 | 178 |
| 486 | 1.664 | 1.712 | 135 |
| 589 | 1.656 | 1.688 | 104 |
| 656 | 1.653 | 1.678 | 91 |
| 1064 | 1.646 | 1.655 | 52 |
| 1550 | 1.643 | 1.647 | 35 |
| 2500 | 1.642 | 1.644 | 22 |

#### Excitons

The band structure's run gave the edges' curvatures along x, y and z, as inverse masses in units of the free electron's: -0.021, 0.409, -0.189 for holes and 2.488, 1.984, 1.071 for electrons. Their means are 0.066 and 1.848, so the reduced mass is μ = 1/(0.066 + 1.848) = 0.522. With the electronic permittivity ε = 2.69, the hydrogen model binds an exciton by 13.606 eV × μ/ε² = 980 meV, at a radius of 0.529 Å × ε/μ = 2.7 Å. That radius is under 8 Å, the least at which the model is trusted here, so the number only says that the exciton is tightly bound.

#### Error bars

Each value was found again from the coarser mesh's spectrum, and with the gap raised by its own error bar. Its error bar is the root of the sum of the two changes' squares. That covers the sampling of the Brillouin zone alone, and not along a₃, where both meshes have the same count. The last column has each value with r²SCAN+rVV10's own gap, and so shows how much it hangs on the functional. Neither covers excitons, local fields or the lattice's motion.

|  | Finer mesh | Coarser mesh | Gap raised by its error bar | ± | With no shift |
| --- | --- | --- | --- | --- | --- |
| Mean electronic permittivity after the shift | 2.693 | 2.693 | 2.692 | 0.001 | 2.871 |
| Least principal permittivity | 2.547 | 2.546 | 2.546 | 0.001 | 2.703 |
| Greatest principal permittivity | 2.839 | 2.839 | 2.838 | 0.001 | 3.039 |
| Mean index at 589 nm | 1.6558 | 1.6557 | 1.6555 | 0.0003 | 1.7158 |
| Birefringence at 589 nm without local fields | 0.0926 | 0.0926 | 0.0925 | 0.0001 | 0.1034 |
| Abbe number | 62.2 | 62.2 | 62.3 | 0.1 | 46.2 |
| Energy at which absorption first reaches 1 per µm (eV) | 5.914 | 6.012 | 5.922 | 0.098 | 4.690 |
| Absorption 0.5 eV above the least direct gap (1/µm) | 1.95 | 3.29 | 1.95 | 1.35 | 1.53 |
| Absorption 1 eV above the least direct gap (1/µm) | 4.41 | 2.51 | 4.42 | 1.90 | 3.56 |
| Reflectance at 589 nm (%) | 6.10 | 6.10 | 6.10 | 0.00 | 6.95 |

The error bar of HSE06's gaps is the 0.0074 eV between its two meshes, and covers the mesh alone.

#### Limits

The shift rests on HSE06. Another hybrid can give another gap, which the error bars don't cover.

The exciton's radius is too small for the hydrogen model, so its binding is only a rough size.

Local fields differ between the axes, so they can change the birefringence by far more than its error bar here. A self-consistent response to a field includes them, and this spectrum doesn't.

Gaussians at a few k-points give the absorption just above the edge as separate bumps, and what they spill under the least direct gap is cut from ε₂ but kept in ε₁. So the onset and any thin film's efficiency are rough.



Further known sources of error: the limited number of empty bands.

## Thermoelectric transport in Mg3Ga2B4O12 (S17)

The bands are VASP's, in r²SCAN, with a Hubbard U where the polymorph has one.

The values are those of state S17, which stands for the polymorph. The bands, and any rates of scattering, are those of the calculation of the carriers.

### From the bands alone

The Seebeck coefficient S is the mean entropy that a carrier takes with it, over its charge. It depends on how the time between collisions changes with energy, and not on its size, so with few carriers, all of one kind, the bands nearly settle it. Rigid bands are filled to each doping. Two simple models show how much it hangs on the scattering: one time for all carriers, and a rate in proportion to the density of states, as sound waves give. σ/τ is the conductivity for each second of that one time. A mean S is tr(σS)/tr σ, in which each direction counts by its conductivity, so off-diagonal terms can put it outside the three entries shown. The second model's rate can turn the sign of S, which is that model's doing and no prediction. Where heat excites about as many carriers as the doping gives, electrons and holes cancel in S, which then hangs on the gap and on the ratio of their times.

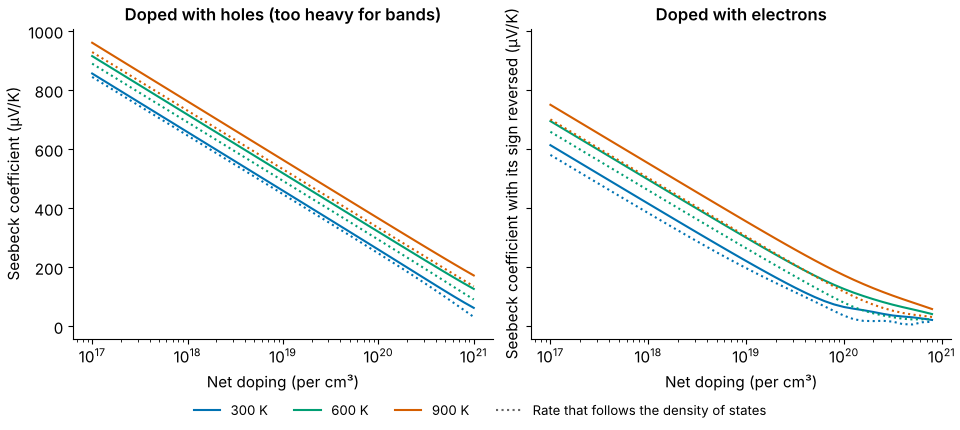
The Seebeck coefficient of Mg3Ga2B4O12 (S17) from its bands alone, for grains side by side. Solid lines give every carrier the same time between collisions, and dotted ones a rate of scattering in proportion to the density of states. Where the carriers are too heavy for bands, the values are only formal.

With holes, which are too heavy for band transport, so that these are formal values, BoltzTraP2's sums give the following, with S in μV/K:

| T (K) | Net doping per cm³ | Fermi level into the band (eV) | S xx | S yy | S zz | Mean S | Mean S in the second model | σ/τ (S/(m s)) |
| --- | --- | --- | --- | --- | --- | --- | --- | --- |
| 300 | 10¹⁷ | −0.214 | +884 | +852 | +858 | +856 | +845 | 3.21×10¹⁴ |
| 300 | 3×10¹⁷ | −0.186 | +789 | +757 | +763 | +762 | +750 | 9.63×10¹⁴ |
| 300 | 10¹⁸ | −0.155 | +685 | +654 | +660 | +658 | +646 | 3.21×10¹⁵ |
| 300 | 3×10¹⁸ | −0.126 | +591 | +559 | +565 | +563 | +552 | 9.62×10¹⁵ |
| 300 | 10¹⁹ | −0.095 | +487 | +455 | +463 | +459 | +448 | 3.20×10¹⁶ |
| 300 | 3×10¹⁹ | −0.066 | +392 | +360 | +373 | +365 | +353 | 9.55×10¹⁶ |
| 300 | 10²⁰ | −0.032 | +287 | +255 | +285 | +260 | +247 | 3.12×10¹⁷ |
| 300 | 3×10²⁰ | +0.003 | +191 | +158 | +244 | +164 | +148 | 8.82×10¹⁷ |
| 300 | 10²¹ | +0.058 | +95 | +52 | +231 | +63 | +32 | 2.22×10¹⁸ |
| 600 | 10¹⁷ | −0.474 | +947 | +905 | +1030 | +915 | +890 | 1.95×10¹⁴ |
| 600 | 3×10¹⁷ | −0.417 | +853 | +811 | +935 | +821 | +795 | 5.85×10¹⁴ |
| 600 | 10¹⁸ | −0.355 | +749 | +707 | +831 | +717 | +691 | 1.95×10¹⁵ |
| 600 | 3×10¹⁸ | −0.298 | +654 | +612 | +737 | +622 | +597 | 5.85×10¹⁵ |
| 600 | 10¹⁹ | −0.235 | +551 | +509 | +633 | +519 | +493 | 1.95×10¹⁶ |
| 600 | 3×10¹⁹ | −0.178 | +456 | +414 | +539 | +424 | +398 | 5.80×10¹⁶ |
| 600 | 10²⁰ | −0.114 | +353 | +310 | +437 | +320 | +294 | 1.90×10¹⁷ |
| 600 | 3×10²⁰ | −0.053 | +259 | +215 | +346 | +226 | +198 | 5.37×10¹⁷ |
| 600 | 10²¹ | +0.024 | +160 | +113 | +245 | +127 | +91 | 1.46×10¹⁸ |
| 900 | 10¹⁷ | −0.756 | +988 | +947 | +1083 | +961 | +929 | 1.30×10¹⁴ |
| 900 | 3×10¹⁷ | −0.670 | +893 | +853 | +988 | +866 | +834 | 3.89×10¹⁴ |
| 900 | 10¹⁸ | −0.577 | +790 | +749 | +885 | +762 | +731 | 1.30×10¹⁵ |
| 900 | 3×10¹⁸ | −0.492 | +695 | +654 | +790 | +668 | +636 | 3.89×10¹⁵ |
| 900 | 10¹⁹ | −0.398 | +591 | +550 | +686 | +564 | +532 | 1.29×10¹⁶ |
| 900 | 3×10¹⁹ | −0.313 | +497 | +456 | +592 | +469 | +437 | 3.87×10¹⁶ |
| 900 | 10²⁰ | −0.218 | +393 | +352 | +488 | +366 | +334 | 1.27×10¹⁷ |
| 900 | 3×10²⁰ | −0.130 | +299 | +258 | +394 | +272 | +239 | 3.66×10¹⁷ |
| 900 | 10²¹ | −0.025 | +198 | +157 | +291 | +172 | +136 | 1.06×10¹⁸ |

With four different tenths of the k-points left out of the fit, the mean S at 300 K and 10¹⁹ holes per cm³ is +459.7, +459.4, +459.3 and +459.4.

With electrons, BoltzTraP2's sums give the following, with S in μV/K:

| T (K) | Net doping per cm³ | Fermi level into the band (eV) | S xx | S yy | S zz | Mean S | Mean S in the second model | σ/τ (S/(m s)) |
| --- | --- | --- | --- | --- | --- | --- | --- | --- |
| 300 | 10¹⁷ | −0.124 | −620 | −619 | −548 | −614 | −581 | 4.38×10¹⁵ |
| 300 | 3×10¹⁷ | −0.095 | −526 | −524 | −453 | −519 | −486 | 1.31×10¹⁶ |
| 300 | 10¹⁸ | −0.064 | −422 | −421 | −350 | −416 | −384 | 4.37×10¹⁶ |
| 300 | 3×10¹⁸ | −0.034 | −328 | −327 | −255 | −322 | −292 | 1.31×10¹⁷ |
| 300 | 10¹⁹ | +0.003 | −227 | −226 | −153 | −221 | −197 | 4.29×10¹⁷ |
| 300 | 3×10¹⁹ | +0.047 | −139 | −138 | −71 | −135 | −119 | 1.25×10¹⁸ |
| 300 | 10²⁰ | +0.138 | −65 | −63 | −113 | −66 | −36 | 3.93×10¹⁸ |
| 300 | 3×10²⁰ | +0.288 | −40 | −38 | −13 | −38 | −17 | 1.12×10¹⁹ |
| 600 | 10¹⁷ | −0.298 | −698 | −696 | −655 | −695 | −659 | 4.10×10¹⁵ |
| 600 | 3×10¹⁷ | −0.241 | −604 | −601 | −561 | −600 | −564 | 1.23×10¹⁶ |
| 600 | 10¹⁸ | −0.178 | −500 | −498 | −458 | −497 | −461 | 4.09×10¹⁶ |
| 600 | 3×10¹⁸ | −0.120 | −406 | −403 | −365 | −403 | −367 | 1.23×10¹⁷ |
| 600 | 10¹⁹ | −0.053 | −303 | −301 | −267 | −301 | −265 | 4.07×10¹⁷ |
| 600 | 3×10¹⁹ | +0.016 | −213 | −210 | −193 | −211 | −174 | 1.20×10¹⁸ |
| 600 | 10²⁰ | +0.122 | −127 | −124 | −145 | −127 | −80 | 3.89×10¹⁸ |
| 600 | 3×10²⁰ | +0.277 | −79 | −74 | −46 | −75 | −32 | 1.10×10¹⁹ |
| 900 | 10¹⁷ | −0.492 | −754 | −749 | −728 | −751 | −701 | 3.92×10¹⁵ |
| 900 | 3×10¹⁷ | −0.407 | −659 | −654 | −633 | −656 | −606 | 1.18×10¹⁶ |
| 900 | 10¹⁸ | −0.313 | −555 | −551 | −530 | −552 | −503 | 3.92×10¹⁶ |
| 900 | 3×10¹⁸ | −0.227 | −461 | −456 | −436 | −458 | −408 | 1.18×10¹⁷ |
| 900 | 10¹⁹ | −0.130 | −358 | −354 | −336 | −355 | −305 | 3.91×10¹⁷ |
| 900 | 3×10¹⁹ | −0.034 | −267 | −262 | −250 | −264 | −213 | 1.16×10¹⁸ |
| 900 | 10²⁰ | +0.093 | −176 | −170 | −163 | −173 | −117 | 3.77×10¹⁸ |
| 900 | 3×10²⁰ | +0.259 | −112 | −104 | −66 | −107 | −55 | 1.06×10¹⁹ |

With four different tenths of the k-points left out of the fit, the mean S at 300 K and 10¹⁹ electrons per cm³ is −221.3, −222.3, −221.3 and −221.0.

### Limits

The error bar on a Seebeck coefficient from the bands alone is its largest change when a tenth of the k-points is left out of the fit. That covers the sampling alone, and not the functional or the model. No power factor is given for holes. The holes' conductivity mass is over 3 electron masses, so they would go only about an atomic spacing between collisions, and band transport doesn't describe them. No power factor is given for electrons. It would need the static permittivity and the elastic constants of this cell from DFT. The holes are so heavy that they may hop, and the Seebeck coefficient of a band then doesn't apply. The bands are taken as rigid, and as they are at 0 K. Whether the crystal can be doped so far, or survives these temperatures, isn't decided here.
